# Simulated properties of K2Rb2AgHgAs6S18, polymorph F1 (part 1 of 5)

The nominal charges in K2Rb2AgHgAs6S18 are K +1, Rb +1, Ag +1, Hg +1, As +5 and S -2. A structure search gave the polymorphs and their orderings their names. “The learned potential” is the interatomic potential of that search. PET-MAD and PET-OMat are open learned potentials, and are named wherever they're used. These logs supplement a report on the compound, whose other calculations supply the inputs that aren't derived here.

F1-1, one ordering of polymorph F1, as relaxed in r²SCAN+rVV10 with no U, in fractional coordinates:
P1; a 7.162, b 14.943, c 15.328, α 92.8, β 93.2, γ 101.4
K 0.239 0.969 0.879
K 0.019 0.575 0.701
K 0.675 0.770 0.289
K 0.072 0.591 0.153
Rb 0.885 0.126 0.257
Rb 0.801 0.226 0.753
Rb 0.503 0.402 0.163
Rb 0.610 0.778 0.821
Ag 0.884 0.974 0.715
Ag 0.343 0.907 0.338
Hg 0.409 0.414 0.648
Hg 0.333 0.458 0.378
As 0.297 0.001 0.122
As 0.206 0.002 0.551
As 0.706 0.912 0.530
As 0.748 0.048 0.945
As 0.945 0.310 0.050
As 0.879 0.390 0.493
As 0.361 0.261 0.486
As 0.373 0.344 0.877
As 0.601 0.605 0.987
As 0.522 0.647 0.584
As 0.128 0.667 0.392
As 0.086 0.747 0.987
S 0.646 0.007 0.806
S 0.344 0.054 0.257
S 0.567 0.160 0.946
S 0.400 0.828 0.003
S 0.688 0.960 0.398
S 0.184 0.943 0.679
S 0.352 0.756 0.624
S 0.398 0.828 0.512
S 0.460 0.881 0.131
S 0.508 0.091 0.578
S 0.649 0.220 0.070
S 0.526 0.148 0.458
S 0.307 0.282 0.743
S 0.997 0.363 0.184
S 0.205 0.460 0.868
S 0.043 0.138 0.926
S 0.348 0.299 0.348
S 0.764 0.385 0.624
S 0.034 0.115 0.586
S 0.050 0.184 0.473
S 0.119 0.192 0.052
S 0.180 0.471 0.533
S 0.291 0.521 0.991
S 0.346 0.604 0.321
S 0.080 0.747 0.846
S 0.638 0.626 0.126
S 0.927 0.869 0.003
S 0.676 0.422 0.856
S 0.109 0.767 0.292
S 0.513 0.582 0.711
S 0.752 0.518 0.464
S 0.845 0.562 0.346
S 0.755 0.482 0.980
S 0.822 0.735 0.619
S 0.989 0.919 0.131
S 0.873 0.796 0.503
Rb has 8 or 9 S at 3.21–3.98 Å; K has 7 or 8 S at 3.07–3.68 Å; Ag has 2 or 3 S at 2.38–2.58 Å; Hg has 3 or 4 S at 2.38–2.71 Å; As has 3 S at 2.14–2.36 Å; S–S contacts of 2.05–2.08 Å.
By those neighbours, the Rb polyhedra share corners, edges and faces with one another and form chains; the K polyhedra share corners and faces with one another and form chains; no two Ag share an anion; the Hg polyhedra share corners with one another and form isolated groups; no two As share an anion. All the bonds between cations and anions together form sheets.

A calculation below may use another cell or other axes, or relax the structure again.

## Charges and bonding of K2Rb2AgHgAs6S18 in polymorph F1

Values are weighted means over 2 orderings of this polymorph, ordering F1-1 (P1) (80%) and ordering F1-16 (P1) (20%), which together stand for 100% of its weight at 300 K. Each one's share includes the orderings that it stands for, which have no DFT of their own.

Bader's analysis divides space at the surfaces across which the electron density has no gradient, so that each nucleus has a basin. The basins were found in the density of all electrons, rebuilt from the projector-augmented waves, with the weights of Yu and Trinkle in critic2. The smooth valence density was then added up in them, since a grid can't resolve the cusps at the nuclei.

### Ordering F1-1 (P1)

The cell has 60 atoms, and these vectors in Å, which fix the axes x, y and z and all fractional coordinates: a₁ = (7.1624, 0.0182, 0.0204); a₂ = (-3.0020, 14.6380, -0.0291); a₃ = (-0.8955, -0.9269, 15.2739). The density is that of r²SCAN+rVV10 in VASP at 600 eV, on a 3×1×1 mesh of k-points, and is tabulated on a grid of 108×216×240 points.

```
       N       E                     dE             d eps       ncg     rms          rms(c)
DAV:   1    -0.711041078763E+03   -0.71104E+03   -0.14680E+01  1704   0.161E+01    0.589E+00
DAV:   2    -0.710952257803E+03    0.88821E-01   -0.21729E+00  1944   0.762E+00    0.206E+01
DAV:   3    -0.710963438625E+03   -0.11181E-01   -0.22839E-01  2176   0.136E+00    0.193E+01
DAV:   4    -0.710973344105E+03   -0.99055E-02   -0.31566E-02  2560   0.778E-01    0.157E+01
DAV:   5    -0.710903211960E+03    0.70132E-01   -0.13576E-01  2016   0.308E+00    0.468E+00
DAV:   6    -0.710915446781E+03   -0.12235E-01   -0.14827E-01  2008   0.711E-01    0.598E+00
DAV:   7    -0.710912889273E+03    0.25575E-02   -0.19260E-02  2296   0.448E-01    0.522E+00
DAV:   8    -0.710914999730E+03   -0.21105E-02   -0.34386E-02  2216   0.101E+00    0.319E+00
DAV:   9    -0.710915352041E+03   -0.35231E-03   -0.18295E-02  1768   0.324E-01    0.271E+00
DAV:  10    -0.710914776387E+03    0.57565E-03   -0.14312E-03  2368   0.193E-01    0.239E+00
DAV:  11    -0.710913769868E+03    0.10065E-02   -0.15870E-03  2096   0.217E-01    0.181E+00
DAV:  12    -0.710913319295E+03    0.45057E-03   -0.13945E-03  2096   0.111E-01    0.932E-01
DAV:  13    -0.710913486601E+03   -0.16731E-03   -0.26422E-04  1752   0.103E-01    0.850E-01
DAV:  14    -0.710913581849E+03   -0.95248E-04   -0.24171E-04  1272   0.625E-02    0.674E-01
DAV:  15    -0.710913282095E+03    0.29975E-03   -0.12558E-04  1536   0.989E-02    0.504E-01
DAV:  16    -0.710912973816E+03    0.30828E-03   -0.76191E-04  1912   0.143E-01    0.202E-01
DAV:  17    -0.710912996834E+03   -0.23018E-04   -0.36721E-04  1440   0.377E-02    0.171E-01
DAV:  18    -0.710913010591E+03   -0.13758E-04   -0.83984E-06   704   0.155E-02
   1 F= -.71091301E+03 E0= -.71091301E+03  d E =-.207670E-89
```

This is critic2's table, with the atoms in order of atomic number. Volumes are in bohr³, each of 0.14818 Å³. The last column has the valence electrons in each basin, and the columns cp, ncp and mult, which label the sites, aren't used. Nor are Pop and Lap, the sums of the whole density and its Laplacian, which the cusps spoil.

```
* Integrated atomic properties
# Integrable properties 1 to 4
# Id   cp   ncp   Name  Z   mult     Volume            Pop             Lap          electrons
  1    1    1      S    16  --   2.00885259E+02  1.63692909E+01  8.47962426E-01  6.75281723E+00
  2    2    2      S    16  --   2.34101856E+02  1.64522892E+01  2.04610871E-01  6.73401705E+00
  3    3    3      S    16  --   1.78834370E+02  1.61395438E+01 -8.74638027E-02  6.36115593E+00
  4    4    4      S    16  --   1.77490645E+02  1.63842499E+01  6.75274947E-01  6.39401281E+00
  5    5    5      S    16  --   2.13783971E+02  1.63595360E+01  5.12360371E-01  6.73925397E+00
  6    6    6      S    16  --   1.95975228E+02  1.68831542E+01  6.26947105E-01  6.68919716E+00
  7    7    7      S    16  --   1.81915613E+02  1.65477730E+01  3.93948847E-01  6.36792463E+00
  8    8    8      S    16  --   1.51418289E+02  1.67312727E+01  5.51543788E-01  6.30522759E+00
  9    9    9      S    16  --   1.97684460E+02  1.60409685E+01  2.10906932E-01  6.33907914E+00
  10   10   10     S    16  --   1.79256792E+02  1.63242382E+01  1.00212731E-01  6.32657965E+00
  11   11   11     S    16  --   1.94788142E+02  1.62127755E+01 -5.05721444E-01  6.35890220E+00
  12   12   12     S    16  --   1.78814111E+02  1.74405053E+01 -5.52281457E-02  6.26466319E+00
  13   13   13     S    16  --   2.21077048E+02  1.71128941E+01  1.69048092E-01  6.63895671E+00
  14   14   14     S    16  --   2.62801347E+02  1.65158270E+01 -1.44818348E+00  6.84901020E+00
  15   15   15     S    16  --   1.95541034E+02  1.62801774E+01 -1.98089050E-01  6.33833224E+00
  16   16   16     S    16  --   1.81877119E+02  1.64398388E+01  8.85271267E-02  6.37758862E+00
  17   17   17     S    16  --   2.29914145E+02  1.61423578E+01  3.93304178E+00  6.62196668E+00
  18   18   18     S    16  --   2.10707579E+02  1.64383598E+01 -1.00028156E+00  6.78405641E+00
  19   19   19     S    16  --   1.72562994E+02  1.62583235E+01 -4.71508453E-02  6.34991846E+00
  20   20   20     S    16  --   1.87826254E+02  1.58682353E+01 -1.07620954E-01  6.33410445E+00
  21   21   21     S    16  --   1.91777257E+02  1.59300145E+01  2.47991170E+00  6.34051338E+00
  22   22   22     S    16  --   1.75299946E+02  1.64054840E+01 -3.81985537E-01  6.68334993E+00
  23   23   23     S    16  --   1.84229527E+02  1.59690593E+01 -5.94414279E-02  6.37334828E+00
  24   24   24     S    16  --   1.96516933E+02  1.64270581E+01 -1.19125088E+00  6.67112326E+00
  25   25   25     S    16  --   2.51650608E+02  1.66788141E+01 -8.26995904E+00  6.84518423E+00
  26   26   26     S    16  --   2.37861663E+02  1.69220931E+01 -1.13630823E+00  6.84624527E+00
  27   27   27     S    16  --   1.74468501E+02  1.63087125E+01  2.53791041E-01  6.39846644E+00
  28   28   28     S    16  --   1.85342900E+02  1.62867298E+01 -3.03226880E-01  6.32950947E+00
  29   29   29     S    16  --   2.07119099E+02  1.66867011E+01 -1.09499983E+00  6.76937765E+00
  30   30   30     S    16  --   2.05607077E+02  1.62608769E+01  2.67481374E-01  6.73055569E+00
  31   31   31     S    16  --   1.67428696E+02  1.64517386E+01  1.94330796E-01  6.31099379E+00
  32   32   32     S    16  --   1.96786586E+02  1.61827648E+01  3.92232670E-01  6.38429157E+00
  33   33   33     S    16  --   1.78455037E+02  1.62403656E+01  1.04270054E+00  6.36831331E+00
  34   34   34     S    16  --   1.73347037E+02  1.62075694E+01  3.77058111E-01  6.36114658E+00
  35   35   35     S    16  --   2.00392862E+02  1.59122813E+01 -2.92057810E-01  6.31993326E+00
  36   36   36     S    16  --   1.73427498E+02  1.61711723E+01 -3.36390244E-01  6.32265836E+00
  37   37   37     K    19  --   1.36570412E+02  1.84406051E+01 -5.17619881E-01  8.18615106E+00
  38   38   38     K    19  --   1.50752340E+02  1.86812985E+01  6.53062044E-02  8.14968798E+00
  39   39   39     K    19  --   1.45662665E+02  1.77436274E+01  2.35506334E-02  8.16120373E+00
  40   40   40     K    19  --   1.46892713E+02  1.78012880E+01  8.75383297E-01  8.16681508E+00
  41   41   41     As   33  --   1.48241738E+02  3.20990735E+01 -3.03852369E-01  1.42365685E+01
  42   42   42     As   33  --   1.38099866E+02  3.08925598E+01 -2.76858530E-01  1.41583605E+01
  43   43   43     As   33  --   1.25463415E+02  3.43557549E+01  5.72018275E-01  1.42170357E+01
  44   44   44     As   33  --   1.48471029E+02  3.12075871E+01  3.13650439E-01  1.42257242E+01
  45   45   45     As   33  --   1.45084710E+02  4.88883315E+01 -2.91613295E+00  1.42122317E+01
  46   46   46     As   33  --   1.67053420E+02  3.33543761E+01  3.82657190E-01  1.41963106E+01
  47   47   47     As   33  --   1.30055004E+02  3.08147792E+01 -1.60554750E-01  1.42104443E+01
  48   48   48     As   33  --   1.44169152E+02  3.09937044E+01  5.74411439E-01  1.42051148E+01
  49   49   49     As   33  --   1.56883176E+02  3.31731449E+01 -6.65408519E-02  1.42351255E+01
  50   50   50     As   33  --   1.32971648E+02  3.12043898E+01  1.36762812E-01  1.41938893E+01
  51   51   51     As   33  --   1.34588579E+02  3.53895161E+01 -4.91208594E-02  1.41875623E+01
  52   52   52     As   33  --   1.57876017E+02  3.15053147E+01 -9.30978540E-01  1.42700976E+01
  53   53   53     Rb   37  --   2.21084568E+02  3.45998859E+01  9.02859103E-02  8.12937460E+00
  54   54   54     Rb   37  --   1.92995466E+02  3.46219258E+01  5.24658092E-01  8.15763956E+00
  55   55   55     Rb   37  --   1.99904225E+02  3.56324466E+01  2.45695855E-01  8.15715739E+00
  56   56   56     Rb   37  --   1.85507506E+02  5.65259808E+01  6.41068834E+00  8.17451495E+00
  57   57   57     Ag   47  --   1.71718056E+02  4.49140599E+01  3.10493055E-01  1.86861236E+01
  58   58   58     Ag   47  --   1.56742623E+02  5.08973587E+01  2.61054982E-01  1.85950599E+01
  59   59   59     Hg   80  --   1.60003042E+02  7.42323545E+01  9.47587008E-01  1.94259838E+01
  60   60   60     Hg   80  --   1.69375652E+02  8.60112276E+01 -3.31907690E+00  1.94800490E+01
------------------------------------------------------------------------------------------------
  Sum                            1.08131345E+04  1.48396364E+03 -2.81725754E-11  5.46000001E+02
```

critic2 took 18.7 s, reading the grids included, with 16 threads (AMD EPYC).

The basins hold 546.000 of the cell's 546 valence electrons, and fill 1602.34 of its 1602.34 Å³. An atom's charge is the valence count that the calculation gives it, less the electrons N in its basin. Its radius is that of a sphere of the basin's volume.

| Site | Atoms | Fractional position | Valence | N | Charge (e) | Volume (Å³) | Radius (Å) |
| --- | --- | --- | --- | --- | --- | --- | --- |
| K1 | 1 | 0.239 0.969 0.879 | 9 | 8.186 | +0.814 | 20.24 | 1.69 |
| K2 | 1 | 0.019 0.575 0.701 | 9 | 8.150 | +0.850 | 22.34 | 1.75 |
| K3 | 1 | 0.675 0.770 0.289 | 9 | 8.161 | +0.839 | 21.59 | 1.73 |
| K4 | 1 | 0.072 0.591 0.153 | 9 | 8.167 | +0.833 | 21.77 | 1.73 |
| Rb1 | 1 | 0.885 0.126 0.257 | 9 | 8.129 | +0.871 | 32.76 | 1.98 |
| Rb2 | 1 | 0.801 0.226 0.753 | 9 | 8.158 | +0.842 | 28.60 | 1.90 |
| Rb3 | 1 | 0.503 0.402 0.164 | 9 | 8.157 | +0.843 | 29.62 | 1.92 |
| Rb4 | 1 | 0.610 0.778 0.821 | 9 | 8.175 | +0.825 | 27.49 | 1.87 |
| Ag1 | 1 | 0.884 0.974 0.715 | 19 | 18.686 | +0.314 | 25.45 | 1.82 |
| Ag2 | 1 | 0.343 0.907 0.338 | 19 | 18.595 | +0.405 | 23.23 | 1.77 |
| Hg1 | 1 | 0.409 0.414 0.648 | 20 | 19.426 | +0.574 | 23.71 | 1.78 |
| Hg2 | 1 | 0.333 0.458 0.378 | 20 | 19.480 | +0.520 | 25.10 | 1.82 |
| As1 | 1 | 0.297 0.001 0.122 | 15 | 14.237 | +0.763 | 21.97 | 1.74 |
| As2 | 1 | 0.206 0.002 0.551 | 15 | 14.158 | +0.842 | 20.46 | 1.70 |
| As3 | 1 | 0.706 0.912 0.530 | 15 | 14.217 | +0.783 | 18.59 | 1.64 |
| As4 | 1 | 0.748 0.048 0.945 | 15 | 14.226 | +0.774 | 22.00 | 1.74 |
| As5 | 1 | 0.945 0.310 0.050 | 15 | 14.212 | +0.788 | 21.50 | 1.72 |
| As6 | 1 | 0.879 0.390 0.493 | 15 | 14.196 | +0.804 | 24.75 | 1.81 |
| As7 | 1 | 0.361 0.261 0.486 | 15 | 14.210 | +0.790 | 19.27 | 1.66 |
| As8 | 1 | 0.373 0.344 0.877 | 15 | 14.205 | +0.795 | 21.36 | 1.72 |
| As9 | 1 | 0.601 0.605 0.987 | 15 | 14.235 | +0.765 | 23.25 | 1.77 |
| As10 | 1 | 0.522 0.647 0.584 | 15 | 14.194 | +0.806 | 19.70 | 1.68 |
| As11 | 1 | 0.128 0.667 0.392 | 15 | 14.188 | +0.812 | 19.94 | 1.68 |
| As12 | 1 | 0.086 0.747 0.987 | 15 | 14.270 | +0.730 | 23.39 | 1.77 |
| S1 | 1 | 0.646 0.007 0.806 | 6 | 6.753 | -0.753 | 29.77 | 1.92 |
| S2 | 1 | 0.344 0.054 0.257 | 6 | 6.734 | -0.734 | 34.69 | 2.02 |
| S3 | 1 | 0.567 0.160 0.947 | 6 | 6.361 | -0.361 | 26.50 | 1.85 |
| S4 | 1 | 0.401 0.828 0.003 | 6 | 6.394 | -0.394 | 26.30 | 1.84 |
| S5 | 1 | 0.688 0.960 0.399 | 6 | 6.739 | -0.739 | 31.68 | 1.96 |
| S6 | 1 | 0.184 0.943 0.679 | 6 | 6.689 | -0.689 | 29.04 | 1.91 |
| S7 | 1 | 0.352 0.756 0.624 | 6 | 6.368 | -0.368 | 26.96 | 1.86 |
| S8 | 1 | 0.398 0.828 0.512 | 6 | 6.305 | -0.305 | 22.44 | 1.75 |
| S9 | 1 | 0.460 0.881 0.131 | 6 | 6.339 | -0.339 | 29.29 | 1.91 |
| S10 | 1 | 0.508 0.091 0.578 | 6 | 6.327 | -0.327 | 26.56 | 1.85 |
| S11 | 1 | 0.649 0.220 0.070 | 6 | 6.359 | -0.359 | 28.86 | 1.90 |
| S12 | 1 | 0.526 0.148 0.458 | 6 | 6.265 | -0.265 | 26.50 | 1.85 |
| S13 | 1 | 0.307 0.282 0.743 | 6 | 6.639 | -0.639 | 32.76 | 1.98 |
| S14 | 1 | 0.997 0.363 0.184 | 6 | 6.849 | -0.849 | 38.94 | 2.10 |
| S15 | 1 | 0.205 0.460 0.868 | 6 | 6.338 | -0.338 | 28.98 | 1.91 |
| S16 | 1 | 0.043 0.138 0.926 | 6 | 6.378 | -0.378 | 26.95 | 1.86 |
| S17 | 1 | 0.348 0.299 0.348 | 6 | 6.622 | -0.622 | 34.07 | 2.01 |
| S18 | 1 | 0.764 0.385 0.624 | 6 | 6.784 | -0.784 | 31.22 | 1.95 |
| S19 | 1 | 0.034 0.115 0.586 | 6 | 6.350 | -0.350 | 25.57 | 1.83 |
| S20 | 1 | 0.050 0.184 0.473 | 6 | 6.334 | -0.334 | 27.83 | 1.88 |
| S21 | 1 | 0.119 0.192 0.052 | 6 | 6.340 | -0.340 | 28.42 | 1.89 |
| S22 | 1 | 0.180 0.471 0.533 | 6 | 6.683 | -0.683 | 25.98 | 1.84 |
| S23 | 1 | 0.291 0.521 0.991 | 6 | 6.373 | -0.373 | 27.30 | 1.87 |
| S24 | 1 | 0.346 0.604 0.321 | 6 | 6.671 | -0.671 | 29.12 | 1.91 |
| S25 | 1 | 0.080 0.747 0.846 | 6 | 6.845 | -0.845 | 37.29 | 2.07 |
| S26 | 1 | 0.638 0.626 0.126 | 6 | 6.846 | -0.846 | 35.25 | 2.03 |
| S27 | 1 | 0.927 0.869 0.003 | 6 | 6.399 | -0.399 | 25.85 | 1.83 |
| S28 | 1 | 0.676 0.422 0.856 | 6 | 6.330 | -0.330 | 27.46 | 1.87 |
| S29 | 1 | 0.109 0.767 0.292 | 6 | 6.769 | -0.769 | 30.69 | 1.94 |
| S30 | 1 | 0.513 0.582 0.711 | 6 | 6.731 | -0.731 | 30.47 | 1.94 |
| S31 | 1 | 0.752 0.518 0.464 | 6 | 6.311 | -0.311 | 24.81 | 1.81 |
| S32 | 1 | 0.845 0.562 0.346 | 6 | 6.384 | -0.384 | 29.16 | 1.91 |
| S33 | 1 | 0.755 0.482 0.980 | 6 | 6.368 | -0.368 | 26.44 | 1.85 |
| S34 | 1 | 0.822 0.735 0.619 | 6 | 6.361 | -0.361 | 25.69 | 1.83 |
| S35 | 1 | 0.989 0.919 0.131 | 6 | 6.320 | -0.320 | 29.70 | 1.92 |
| S36 | 1 | 0.873 0.796 0.503 | 6 | 6.323 | -0.323 | 25.70 | 1.83 |

For an error bar the charges were found again in r²SCAN with lighter settings: 500 eV, a 2×1×1 mesh, a grid of 90×180×192 points and no rVV10.

```
* Integrated atomic properties
# Integrable properties 1 to 4
# Id   cp   ncp   Name  Z   mult     Volume            Pop             Lap          electrons
  1    1    1      S    16  --   2.00803690E+02  1.66326227E+01  3.36742787E-01  6.75664309E+00
  2    2    2      S    16  --   2.33956514E+02  1.68840714E+01 -2.30619749E-01  6.73554995E+00
  3    3    3      S    16  --   1.78941445E+02  1.65759591E+01 -7.78350077E-02  6.36290133E+00
  4    4    4      S    16  --   1.77623963E+02  1.67069340E+01 -6.58972962E-01  6.39571153E+00
  5    5    5      S    16  --   2.13722819E+02  1.65699093E+01  3.58915330E-01  6.73964544E+00
  6    6    6      S    16  --   1.95936114E+02  1.61915831E+01 -1.16547435E-01  6.69754810E+00
  7    7    7      S    16  --   1.81941563E+02  1.65022707E+01 -4.27383854E-01  6.36898228E+00
  8    8    8      S    16  --   1.51492125E+02  1.67875391E+01  2.35478173E-01  6.30674055E+00
  9    9    9      S    16  --   1.97619683E+02  1.58576709E+01  7.21356732E-02  6.34106205E+00
  10   10   10     S    16  --   1.79281336E+02  1.58989213E+01  9.07191384E-02  6.32805326E+00
  11   11   11     S    16  --   1.94831874E+02  1.55504557E+01 -2.08350250E-01  6.36010826E+00
  12   12   12     S    16  --   1.78953339E+02  1.59327917E+01 -8.06872237E-02  6.26679452E+00
  13   13   13     S    16  --   2.21011431E+02  1.61319658E+01 -5.51793498E-01  6.64070234E+00
  14   14   14     S    16  --   2.62734109E+02  1.62793766E+01  2.01932856E-01  6.85512905E+00
  15   15   15     S    16  --   1.95561140E+02  1.57479604E+01 -4.30649361E-02  6.34084465E+00
  16   16   16     S    16  --   1.81880511E+02  1.69449492E+01  8.57889384E-02  6.37893239E+00
  17   17   17     S    16  --   2.29794273E+02  1.62603908E+01 -5.55291135E-01  6.62532671E+00
  18   18   18     S    16  --   2.10593819E+02  1.63824069E+01 -1.41048004E+00  6.78755949E+00
  19   19   19     S    16  --   1.72609053E+02  1.59871609E+01 -1.12665147E-01  6.35094440E+00
  20   20   20     S    16  --   1.87964036E+02  1.60797774E+01  7.12555848E-02  6.33641518E+00
  21   21   21     S    16  --   1.91846328E+02  1.60779225E+01 -1.43052307E-01  6.34117841E+00
  22   22   22     S    16  --   1.75317290E+02  1.65989222E+01 -1.65115497E-01  6.68586468E+00
  23   23   23     S    16  --   1.84401235E+02  1.62335897E+01  3.57974466E-01  6.37476341E+00
  24   24   24     S    16  --   1.96577382E+02  1.61717588E+01  8.10750475E-03  6.67385626E+00
  25   25   25     S    16  --   2.51421555E+02  1.62437458E+01 -6.78665119E-01  6.84575421E+00
  26   26   26     S    16  --   2.37479058E+02  1.62386524E+01 -1.93575264E-01  6.83961791E+00
  27   27   27     S    16  --   1.74614335E+02  1.57164243E+01 -1.16095928E-01  6.40066047E+00
  28   28   28     S    16  --   1.85125363E+02  1.65597124E+01  3.81263362E-01  6.33078641E+00
  29   29   29     S    16  --   2.07223366E+02  1.90144676E+01  5.31479667E-01  6.77549305E+00
  30   30   30     S    16  --   2.05625352E+02  1.61732078E+01  4.18388409E-02  6.73392561E+00
  31   31   31     S    16  --   1.67499847E+02  1.62039244E+01  2.02443917E-02  6.31368526E+00
  32   32   32     S    16  --   1.96677864E+02  1.61859984E+01  3.49331279E-01  6.38528097E+00
  33   33   33     S    16  --   1.78594215E+02  1.75438745E+01 -5.23749718E-01  6.36972074E+00
  34   34   34     S    16  --   1.73360620E+02  1.65816753E+01  3.72701315E-01  6.36244598E+00
  35   35   35     S    16  --   2.00381115E+02  1.60906420E+01  1.49105540E-01  6.32110989E+00
  36   36   36     S    16  --   1.73400328E+02  1.56674421E+01 -3.62101170E-02  6.32341491E+00
  37   37   37     K    19  --   1.36623403E+02  1.72840185E+01 -1.02292469E-01  8.18387787E+00
  38   38   38     K    19  --   1.51021842E+02  1.71828012E+01  3.06693716E-02  8.14755497E+00
  39   39   39     K    19  --   1.45838914E+02  1.73722710E+01 -6.36979143E-01  8.15912148E+00
  40   40   40     K    19  --   1.46892566E+02  1.71723344E+01  7.77150725E-02  8.16433891E+00
  41   41   41     As   33  --   1.48109841E+02  3.07357616E+01 -1.43917523E-01  1.42346675E+01
  42   42   42     As   33  --   1.38099286E+02  3.05508830E+01 -4.76061849E-02  1.41491684E+01
  43   43   43     As   33  --   1.25521661E+02  3.06880451E+01 -2.55368607E-01  1.42163739E+01
  44   44   44     As   33  --   1.48485572E+02  3.05967065E+01 -1.17653918E-03  1.42218584E+01
  45   45   45     As   33  --   1.45008764E+02  3.10504257E+01  2.28738618E-01  1.42058776E+01
  46   46   46     As   33  --   1.67195430E+02  3.13586491E+01  7.51223563E-02  1.41936321E+01
  47   47   47     As   33  --   1.29971991E+02  3.07427207E+01  2.28586274E-01  1.42046036E+01
  48   48   48     As   33  --   1.44126243E+02  3.06624715E+01  8.39032236E-02  1.42016196E+01
  49   49   49     As   33  --   1.56943207E+02  3.13742473E+01  8.84586418E-01  1.42406131E+01
  50   50   50     As   33  --   1.32916118E+02  3.08930032E+01  4.59808594E-02  1.41890336E+01
  51   51   51     As   33  --   1.34486692E+02  3.06719052E+01 -6.21929246E-03  1.41816213E+01
  52   52   52     As   33  --   1.57870239E+02  3.06374857E+01 -1.82817810E-01  1.42685363E+01
  53   53   53     Rb   37  --   2.21283006E+02  3.45595898E+01 -8.49633870E-02  8.12646790E+00
  54   54   54     Rb   37  --   1.93228131E+02  3.45100206E+01  1.14809558E+00  8.15548571E+00
  55   55   55     Rb   37  --   2.00040526E+02  3.44960615E+01 -1.29395781E-01  8.15468252E+00
  56   56   56     Rb   37  --   1.85529513E+02  3.56004104E+01  4.64114898E-01  8.17194799E+00
  57   57   57     Ag   47  --   1.71405086E+02  4.46142355E+01 -3.55636200E-01  1.86824012E+01
  58   58   58     Ag   47  --   1.56474273E+02  4.68175447E+01 -6.55688377E-02  1.85922389E+01
  59   59   59     Hg   80  --   1.59879328E+02  7.22906625E+01  1.26720767E+00  1.94236158E+01
  60   60   60     Hg   80  --   1.69384789E+02  7.33177232E+01  1.42361775E-01  1.94775178E+01
------------------------------------------------------------------------------------------------
  Sum                            1.08131345E+04  1.40438666E+03  1.01363362E-13  5.46000009E+02
```

critic2 took 11.9 s, reading the grids included, with 16 threads (AMD EPYC).

Then they were found with those settings in the hybrid HSE06.

```
       N       E                     dE             d eps       ncg     rms          rms(c)
DAV:   1    -0.305198785676E+03   -0.30520E+03   -0.19693E+01  1608   0.161E+01    0.843E+00
DAV:   2    -0.305358489677E+03   -0.15970E+00   -0.12364E+00  1872   0.328E+00    0.906E+00
DAV:   3    -0.305331340267E+03    0.27149E-01   -0.10861E-01  2096   0.123E+00    0.729E+00
DAV:   4    -0.305311948989E+03    0.19391E-01   -0.36431E-02  1776   0.667E-01    0.594E+00
DAV:   5    -0.305303259024E+03    0.86900E-02   -0.86130E-03  1240   0.390E-01    0.444E+00
DAV:   6    -0.305298476819E+03    0.47822E-02   -0.41942E-03  1024   0.236E-01    0.327E+00
DAV:   7    -0.305295759203E+03    0.27176E-02   -0.13870E-03   808   0.172E-01    0.243E+00
DAV:   8    -0.305294262992E+03    0.14962E-02   -0.99034E-04   736   0.168E-01    0.181E+00
DAV:   9    -0.305293465675E+03    0.79732E-03   -0.87105E-04   736   0.153E-01    0.135E+00
DAV:  10    -0.305293060104E+03    0.40557E-03   -0.67830E-04   688   0.133E-01    0.999E-01
DAV:  11    -0.305292859800E+03    0.20030E-03   -0.52792E-04   688   0.121E-01    0.740E-01
DAV:  12    -0.305292769066E+03    0.90735E-04   -0.38711E-04   688   0.985E-02    0.545E-01
DAV:  13    -0.305292731387E+03    0.37679E-04   -0.27929E-04   688   0.874E-02    0.400E-01
DAV:  14    -0.305292719786E+03    0.11600E-04   -0.19568E-04   688   0.707E-02
   1 F= -.30529272E+03 E0= -.30529272E+03  d E =-.105120E-61
```

```
* Integrated atomic properties
# Integrable properties 1 to 4
# Id   cp   ncp   Name  Z   mult     Volume            Pop             Lap          electrons
  1    1    1      S    16  --   2.01115865E+02  1.66424108E+01  3.58065286E-01  6.76635803E+00
  2    2    2      S    16  --   2.34399129E+02  1.68947013E+01 -2.30924645E-01  6.74579626E+00
  3    3    3      S    16  --   1.79043849E+02  1.65895954E+01 -9.49068213E-02  6.37668240E+00
  4    4    4      S    16  --   1.77876140E+02  1.67223147E+01 -6.55386959E-01  6.41106260E+00
  5    5    5      S    16  --   2.14118348E+02  1.65796632E+01  2.69628487E-01  6.74887887E+00
  6    6    6      S    16  --   1.96402195E+02  1.62070646E+01 -1.20161856E-01  6.71264573E+00
  7    7    7      S    16  --   1.81914665E+02  1.65108422E+01 -3.96279808E-01  6.37734574E+00
  8    8    8      S    16  --   1.51826753E+02  1.68024605E+01  2.36201007E-01  6.32136882E+00
  9    9    9      S    16  --   1.97762486E+02  1.58679357E+01  4.98711077E-02  6.35139203E+00
  10   10   10     S    16  --   1.79502593E+02  1.59143334E+01  9.49308746E-02  6.34332098E+00
  11   11   11     S    16  --   1.94759083E+02  1.55622967E+01 -2.07504034E-01  6.37215982E+00
  12   12   12     S    16  --   1.79054284E+02  1.59449329E+01 -6.74973755E-02  6.27876955E+00
  13   13   13     S    16  --   2.21702351E+02  1.61499147E+01 -5.62280993E-01  6.65885708E+00
  14   14   14     S    16  --   2.63180738E+02  1.62924471E+01  1.96070428E-01  6.86820107E+00
  15   15   15     S    16  --   1.95626458E+02  1.57598485E+01 -2.65164814E-02  6.35305418E+00
  16   16   16     S    16  --   1.82101487E+02  1.69593967E+01  9.43944066E-02  6.39358194E+00
  17   17   17     S    16  --   2.30253794E+02  1.62786412E+01 -5.52759351E-01  6.64346109E+00
  18   18   18     S    16  --   2.11194634E+02  1.64032323E+01 -1.45094042E+00  6.80825306E+00
  19   19   19     S    16  --   1.72918762E+02  1.60022433E+01 -1.06334176E-01  6.36593765E+00
  20   20   20     S    16  --   1.87991276E+02  1.60931456E+01  6.14286415E-02  6.34966624E+00
  21   21   21     S    16  --   1.91963651E+02  1.60912312E+01 -1.40895167E-01  6.35465720E+00
  22   22   22     S    16  --   1.76209713E+02  1.66271990E+01 -1.88879500E-01  6.71387611E+00
  23   23   23     S    16  --   1.84581756E+02  1.62474758E+01  3.34210845E-01  6.38883531E+00
  24   24   24     S    16  --   1.97023925E+02  1.61919700E+01 -1.64237146E-02  6.69368446E+00
  25   25   25     S    16  --   2.51972085E+02  1.62567656E+01 -6.94353989E-01  6.85872453E+00
  26   26   26     S    16  --   2.37826022E+02  1.62498332E+01 -1.57499269E-01  6.85065644E+00
  27   27   27     S    16  --   1.74905870E+02  1.57334084E+01 -1.14107649E-01  6.41761220E+00
  28   28   28     S    16  --   1.85211190E+02  1.65718711E+01  3.76082887E-01  6.34325364E+00
  29   29   29     S    16  --   2.07465695E+02  1.90250311E+01  5.75039685E-01  6.78541497E+00
  30   30   30     S    16  --   2.06014036E+02  1.61915483E+01  6.47776845E-02  6.75206635E+00
  31   31   31     S    16  --   1.67896225E+02  1.62231342E+01  1.16625969E-02  6.33267654E+00
  32   32   32     S    16  --   1.96850235E+02  1.61989090E+01  3.43823200E-01  6.39798044E+00
  33   33   33     S    16  --   1.78791764E+02  1.75578907E+01 -4.12921676E-01  6.38386523E+00
  34   34   34     S    16  --   1.73569015E+02  1.65947123E+01  3.61977813E-01  6.37529933E+00
  35   35   35     S    16  --   2.00416665E+02  1.61013468E+01  1.52131274E-01  6.33183013E+00
  36   36   36     S    16  --   1.73496608E+02  1.56809267E+01 -4.28275456E-02  6.33659916E+00
  37   37   37     K    19  --   1.36828465E+02  1.72850981E+01 -9.61903641E-02  8.18497765E+00
  38   38   38     K    19  --   1.51409804E+02  1.71836660E+01  2.13683783E-02  8.14862278E+00
  39   39   39     K    19  --   1.46184156E+02  1.73731193E+01 -6.31417859E-01  8.15980089E+00
  40   40   40     K    19  --   1.47130904E+02  1.71739744E+01  7.93619664E-02  8.16576814E+00
  41   41   41     As   33  --   1.47331807E+02  3.06981870E+01 -1.41666255E-01  1.41966619E+01
  42   42   42     As   33  --   1.37518524E+02  3.05064844E+01 -7.37343134E-02  1.41044309E+01
  43   43   43     As   33  --   1.24794459E+02  3.06461726E+01 -2.34146696E-01  1.41740014E+01
  44   44   44     As   33  --   1.47631808E+02  3.05527127E+01 -1.31318681E-02  1.41777679E+01
  45   45   45     As   33  --   1.44290645E+02  3.10115556E+01  2.26977978E-01  1.41667030E+01
  46   46   46     As   33  --   1.66478998E+02  3.13171235E+01  2.58265908E-02  1.41517953E+01
  47   47   47     As   33  --   1.29200462E+02  3.07040102E+01  2.32732372E-01  1.41654942E+01
  48   48   48     As   33  --   1.43397813E+02  3.06227562E+01  7.85357508E-02  1.41618074E+01
  49   49   49     As   33  --   1.56201288E+02  3.13382377E+01  7.35297408E-01  1.42043161E+01
  50   50   50     As   33  --   1.32237070E+02  3.08542239E+01  3.88417798E-03  1.41497632E+01
  51   51   51     As   33  --   1.33907711E+02  3.06350655E+01 -1.36965283E-02  1.41442060E+01
  52   52   52     As   33  --   1.56958691E+02  3.05984118E+01 -1.82747391E-01  1.42292215E+01
  53   53   53     Rb   37  --   2.22030727E+02  3.45607220E+01 -6.88655937E-02  8.12743220E+00
  54   54   54     Rb   37  --   1.93616366E+02  3.45114441E+01  1.01861060E+00  8.15699010E+00
  55   55   55     Rb   37  --   2.00423176E+02  3.44978269E+01 -1.35121074E-01  8.15622495E+00
  56   56   56     Rb   37  --   1.85793402E+02  3.56021569E+01  4.57336253E-01  8.17357354E+00
  57   57   57     Ag   47  --   1.70368871E+02  4.46178225E+01 -2.30900742E-01  1.86863000E+01
  58   58   58     Ag   47  --   1.55894179E+02  4.68307740E+01  3.02254861E-02  1.86052760E+01
  59   59   59     Hg   80  --   1.58621109E+02  7.22611759E+01  1.34591399E+00  1.93944347E+01
  60   60   60     Hg   80  --   1.67944731E+02  7.32906595E+01  2.24652942E-01  1.94506144E+01
------------------------------------------------------------------------------------------------
  Sum                            1.08131345E+04  1.40439405E+03 -1.07394094E-11  5.46000009E+02
```

The error bar is the root of the sum of the squares of the two changes in each element's mean. It covers the settings and the choice between these two functionals, and not the choice of how to divide space.

| Element | First run (e) | Lighter settings (e) | HSE06 (e) | ± |
| --- | --- | --- | --- | --- |
| Rb | +0.845 | +0.848 | +0.846 | 0.003 |
| K | +0.834 | +0.836 | +0.835 | 0.002 |
| Ag | +0.359 | +0.363 | +0.354 | 0.009 |
| Hg | +0.547 | +0.549 | +0.577 | 0.028 |
| As | +0.788 | +0.791 | +0.831 | 0.040 |
| S | -0.499 | -0.501 | -0.516 | 0.014 |

Hirshfeld's rule divides space otherwise. It shares the density at each point among the atoms in proportion to their free, neutral densities, and usually gives smaller charges. Here it was applied to the smooth valence density of the first run.

```
* Integrated atomic properties
# Integrable properties 1 to 4
# Id   cp   ncp   Name  Z   mult     Volume            Pop             Lap          electrons
  1    1    1      S    16  --   1.59633769E+02  1.58355746E+01 -4.07489488E-01  6.24182171E+00
  2    2    2      S    16  --   1.81416168E+02  1.59577355E+01 -4.22194198E-01  6.26425813E+00
  3    3    3      S    16  --   1.55818279E+02  1.58247822E+01 -4.49741694E-01  6.06175680E+00
  4    4    4      S    16  --   1.53920634E+02  1.60531200E+01 -4.84135940E-01  6.07798714E+00
  5    5    5      S    16  --   1.68234848E+02  1.58599257E+01 -4.19195496E-01  6.26344753E+00
  6    6    6      S    16  --   1.59548111E+02  1.64143867E+01 -2.78252358E-01  6.24394379E+00
  7    7    7      S    16  --   1.57183017E+02  1.62348571E+01 -4.21626104E-01  6.07054689E+00
  8    8    8      S    16  --   1.36295303E+02  1.64597257E+01 -3.62610145E-01  6.04967534E+00
  9    9    9      S    16  --   1.66485962E+02  1.57451496E+01 -4.31570340E-01  6.05724609E+00
  10   10   10     S    16  --   1.59040681E+02  1.60438868E+01 -3.84065502E-01  6.06120738E+00
  11   11   11     S    16  --   1.65621793E+02  1.59109674E+01 -4.38456165E-01  6.07177214E+00
  12   12   12     S    16  --   1.60632977E+02  1.72046406E+01 -3.20479375E-01  6.04429779E+00
  13   13   13     S    16  --   1.78131789E+02  1.66608497E+01 -3.80501599E-01  6.20812883E+00
  14   14   14     S    16  --   1.94268726E+02  1.59469153E+01 -6.86533103E-01  6.30505339E+00
  15   15   15     S    16  --   1.67688368E+02  1.59832421E+01 -4.24691394E-01  6.05639297E+00
  16   16   16     S    16  --   1.56440787E+02  1.61107697E+01 -4.71836478E-01  6.06415670E+00
  17   17   17     S    16  --   1.80136206E+02  1.56996005E+01 -3.02169240E-01  6.19915443E+00
  18   18   18     S    16  --   1.66154857E+02  1.59284174E+01 -5.17514309E-01  6.29529304E+00
  19   19   19     S    16  --   1.53925815E+02  1.59795526E+01 -3.76036824E-01  6.08507869E+00
  20   20   20     S    16  --   1.64959472E+02  1.55925201E+01 -3.60357830E-01  6.07386762E+00
  21   21   21     S    16  --   1.64735716E+02  1.56375239E+01 -4.48668649E-01  6.06128995E+00
  22   22   22     S    16  --   1.45964010E+02  1.59317523E+01 -3.76865133E-01  6.22670660E+00
  23   23   23     S    16  --   1.57580641E+02  1.56501077E+01 -4.71335959E-01  6.06932998E+00
  24   24   24     S    16  --   1.59754064E+02  1.59592069E+01 -3.35970085E-01  6.22151198E+00
  25   25   25     S    16  --   1.85046696E+02  1.60965816E+01 -7.45129943E-01  6.28800800E+00
  26   26   26     S    16  --   1.79301809E+02  1.63377780E+01 -7.14457501E-01  6.28799511E+00
  27   27   27     S    16  --   1.51829260E+02  1.59740226E+01 -4.96903003E-01  6.07843555E+00
  28   28   28     S    16  --   1.60858429E+02  1.60021383E+01 -4.00387043E-01  6.05998628E+00
  29   29   29     S    16  --   1.63484486E+02  1.61696768E+01 -4.19959349E-01  6.27499568E+00
  30   30   30     S    16  --   1.64221985E+02  1.57569859E+01 -4.88991889E-01  6.24720584E+00
  31   31   31     S    16  --   1.50338494E+02  1.61915792E+01 -3.54605915E-01  6.06455211E+00
  32   32   32     S    16  --   1.65032448E+02  1.58594445E+01 -4.83510467E-01  6.07423887E+00
  33   33   33     S    16  --   1.54446250E+02  1.59234362E+01 -4.78488346E-01  6.06629858E+00
  34   34   34     S    16  --   1.52863452E+02  1.58990977E+01 -4.10518580E-01  6.06853663E+00
  35   35   35     S    16  --   1.70099476E+02  1.56274620E+01 -4.24769460E-01  6.04963833E+00
  36   36   36     S    16  --   1.53660992E+02  1.58943488E+01 -4.11952032E-01  6.05999575E+00
  37   37   37     K    19  --   2.18154830E+02  1.91279857E+01  1.35826794E+00  8.86838182E+00
  38   38   38     K    19  --   2.48197649E+02  1.93863794E+01  1.47247201E+00  8.84830223E+00
  39   39   39     K    19  --   2.41661555E+02  1.84423668E+01  1.44170067E+00  8.85321062E+00
  40   40   40     K    19  --   2.35708957E+02  1.84822793E+01  1.34560330E+00  8.84339379E+00
  41   41   41     As   33  --   1.78401183E+02  3.26999605E+01  4.64861083E-01  1.47864493E+01
  42   42   42     As   33  --   1.68132509E+02  3.15502044E+01  6.50299591E-01  1.47680163E+01
  43   43   43     As   33  --   1.55460641E+02  3.49760255E+01  6.15239691E-01  1.47876389E+01
  44   44   44     As   33  --   1.75057524E+02  3.17787470E+01  4.52302508E-01  1.47484011E+01
  45   45   45     As   33  --   1.75710910E+02  4.95007460E+01  3.98226823E-01  1.47744648E+01
  46   46   46     As   33  --   1.97482730E+02  3.39795096E+01  5.38215303E-01  1.47749080E+01
  47   47   47     As   33  --   1.64451666E+02  3.14467366E+01  6.43689679E-01  1.47933180E+01
  48   48   48     As   33  --   1.74964522E+02  3.16095092E+01  5.37299109E-01  1.47716055E+01
  49   49   49     As   33  --   1.83817026E+02  3.37490466E+01  3.73022279E-01  1.47599718E+01
  50   50   50     As   33  --   1.64270447E+02  3.18405843E+01  5.78298116E-01  1.47806633E+01
  51   51   51     As   33  --   1.66836715E+02  3.60219643E+01  5.66816800E-01  1.47717739E+01
  52   52   52     As   33  --   1.84131515E+02  3.20444823E+01  3.56770288E-01  1.47592752E+01
  53   53   53     Rb   37  --   3.49953714E+02  3.52627568E+01  1.46066313E+00  8.78799759E+00
  54   54   54     Rb   37  --   2.90830273E+02  3.53164608E+01  1.53562237E+00  8.84721544E+00
  55   55   55     Rb   37  --   3.01304513E+02  3.62943910E+01  1.43913873E+00  8.81489342E+00
  56   56   56     Rb   37  --   2.68621403E+02  5.71875591E+01  1.39806745E+00  8.83343533E+00
  57   57   57     Ag   47  --   1.76075765E+02  4.50556270E+01 -5.78372558E-01  1.88253688E+01
  58   58   58     Ag   47  --   1.74786239E+02  5.11405440E+01 -3.31623000E-01  1.88345588E+01
  59   59   59     Hg   80  --   1.73108626E+02  7.44881015E+01 -3.93543756E-01  1.96814060E+01
  60   60   60     Hg   80  --   1.81257823E+02  8.62239072E+01 -5.21066621E-01  1.96915390E+01
------------------------------------------------------------------------------------------------
  Sum                            1.08131345E+04  1.48396364E+03 -9.79810344E-10  5.46000001E+02
```

critic2 took 34.3 s, reading the grids included, with 16 threads (AMD EPYC).

| Element | Valence | Mean N | Hirshfeld charge (e) | Bader charge (e) |
| --- | --- | --- | --- | --- |
| Rb | 9 | 8.821 | +0.179 | +0.845 |
| K | 9 | 8.853 | +0.147 | +0.834 |
| Ag | 19 | 18.830 | +0.170 | +0.359 |
| Hg | 20 | 19.686 | +0.314 | +0.547 |
| As | 15 | 14.773 | +0.227 | +0.788 |
| S | 6 | 6.139 | -0.139 | -0.499 |

The nominal charges are oxidation states that were assumed with the composition, and not calculated, so they need not be this structure's. Against them the mean Bader charges are Rb +0.85 for +1 (85%), K +0.83 for +1 (83%), Ag +0.36 for +1 (36%), Hg +0.55 for +1 (55%), As +0.79 for +5 (16%) and S -0.50 for -2 (25%).

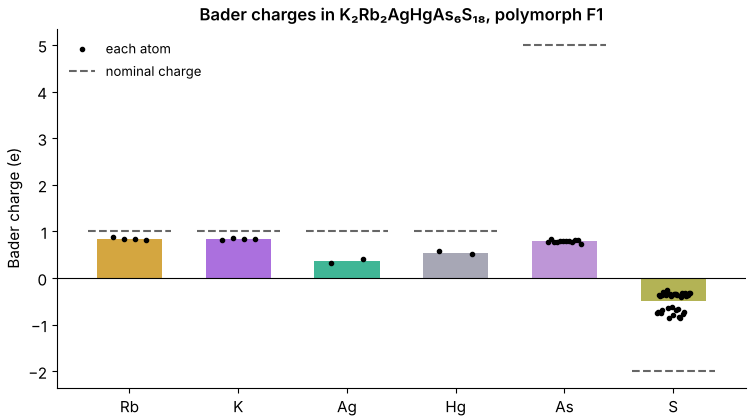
Ordering F1-1 (P1). The Bader charge of each atom (dots) and each element's mean (bars), with the assumed nominal charges (dashed).

Neighbours are pairs with no third atom in the sphere that they span, and within 1.2 times either atom's nearest distance, with each distance scaled by the two covalent radii. A contact with under a fifth of the density of the densest one between the same elements is left out, as is one whose line dips twice. Along each pair's straight line the density of all electrons was interpolated, and its least value found. That lies close to the bond critical point of an unbent bond. It is low where closed shells touch, and higher where electrons are shared. Its place divides the distance into two radii.

| Pair | Distance (Å) | In the cell | Least density (e/Å³) | First radius (Å) | Second radius (Å) |
| --- | --- | --- | --- | --- | --- |
| S31–S32 | 2.051 | 1 | 1.020 | 1.03 | 1.03 |
| S34–S36 | 2.056 | 1 | 1.015 | 1.03 | 1.03 |
| S4–S9 | 2.058 | 1 | 1.010 | 1.03 | 1.03 |
| S10–S12 | 2.058 | 1 | 1.015 | 1.03 | 1.03 |
| S15–S23 | 2.059 | 1 | 1.008 | 1.03 | 1.03 |
| S28–S33 | 2.059 | 1 | 1.009 | 1.03 | 1.03 |
| S19–S20 | 2.060 | 1 | 1.005 | 1.03 | 1.03 |
| S11–S3 | 2.061 | 1 | 1.008 | 1.03 | 1.03 |
| S27–S35 | 2.061 | 1 | 1.005 | 1.03 | 1.03 |
| S16–S21 | 2.065 | 1 | 0.998 | 1.05 | 1.01 |
| S7–S8 | 2.081 | 1 | 0.971 | 1.04 | 1.04 |
| As9–S26 | 2.143 | 1 | 0.872 | 0.99 | 1.16 |
| As5–S14 | 2.149 | 1 | 0.871 | 1.05 | 1.10 |
| As1–S2 | 2.152 | 1 | 0.866 | 0.99 | 1.16 |
| As12–S25 | 2.156 | 1 | 0.860 | 1.03 | 1.12 |
| As3–S5 | 2.177 | 1 | 0.827 | 1.00 | 1.18 |
| As2–S6 | 2.187 | 1 | 0.822 | 1.03 | 1.16 |
| As8–S13 | 2.197 | 1 | 0.805 | 1.01 | 1.19 |
| As6–S18 | 2.207 | 1 | 0.788 | 1.02 | 1.19 |
| As11–S29 | 2.211 | 1 | 0.796 | 1.06 | 1.15 |
| As10–S30 | 2.220 | 1 | 0.778 | 1.07 | 1.15 |
| As4–S1 | 2.221 | 1 | 0.770 | 1.04 | 1.18 |
| As7–S17 | 2.222 | 1 | 0.772 | 1.02 | 1.20 |
| As11–S24 | 2.282 | 1 | 0.693 | 1.07 | 1.21 |
| As7–S12 | 2.284 | 1 | 0.716 | 1.07 | 1.21 |
| As6–S22 | 2.288 | 1 | 0.681 | 1.08 | 1.21 |
| As7–S20 | 2.292 | 1 | 0.701 | 1.08 | 1.21 |
| As10–S7 | 2.298 | 1 | 0.695 | 1.08 | 1.22 |
| As8–S15 | 2.302 | 1 | 0.685 | 1.08 | 1.22 |
| As10–S34 | 2.302 | 1 | 0.691 | 1.08 | 1.22 |
| As8–S28 | 2.303 | 1 | 0.687 | 1.08 | 1.22 |
| As2–S10 | 2.309 | 1 | 0.680 | 1.09 | 1.22 |
| As3–S8 | 2.313 | 1 | 0.670 | 1.09 | 1.23 |
| As4–S16 | 2.313 | 1 | 0.674 | 1.09 | 1.23 |
| As4–S3 | 2.314 | 1 | 0.673 | 1.09 | 1.23 |
| As1–S35 | 2.315 | 1 | 0.669 | 1.09 | 1.23 |
| As5–S11 | 2.324 | 1 | 0.656 | 1.09 | 1.23 |
| As9–S33 | 2.329 | 1 | 0.651 | 1.09 | 1.23 |
| As9–S23 | 2.329 | 1 | 0.648 | 1.09 | 1.23 |
| As12–S4 | 2.329 | 1 | 0.649 | 1.09 | 1.23 |
| As1–S9 | 2.331 | 1 | 0.648 | 1.10 | 1.24 |
| As6–S31 | 2.335 | 1 | 0.644 | 1.10 | 1.24 |
| As2–S19 | 2.336 | 1 | 0.643 | 1.10 | 1.24 |
| As3–S36 | 2.336 | 1 | 0.646 | 1.10 | 1.24 |
| As12–S27 | 2.344 | 1 | 0.633 | 1.10 | 1.24 |
| As5–S21 | 2.356 | 1 | 0.620 | 1.11 | 1.25 |
| As11–S32 | 2.356 | 1 | 0.619 | 1.11 | 1.25 |
| Ag1–S1 | 2.376 | 1 | 0.545 | 1.16 | 1.21 |
| Ag1–S6 | 2.379 | 1 | 0.552 | 1.17 | 1.21 |
| Ag2–S29 | 2.461 | 1 | 0.461 | 1.21 | 1.26 |
| Ag2–S5 | 2.540 | 1 | 0.398 | 1.24 | 1.30 |
| Ag2–S2 | 2.583 | 1 | 0.366 | 1.27 | 1.32 |
| Hg2–S24 | 2.382 | 1 | 0.639 | 1.21 | 1.17 |
| Hg2–S17 | 2.419 | 1 | 0.598 | 1.23 | 1.19 |
| Hg1–S13 | 2.522 | 1 | 0.483 | 1.26 | 1.26 |
| Hg1–S30 | 2.592 | 1 | 0.421 | 1.30 | 1.30 |
| Hg1–S22 | 2.631 | 1 | 0.385 | 1.32 | 1.32 |
| Hg2–S22 | 2.676 | 1 | 0.361 | 1.34 | 1.34 |
| Hg1–S18 | 2.705 | 1 | 0.331 | 1.35 | 1.35 |
| Ag1–As3 | 3.063 | 1 | 0.163 | 1.47 | 1.59 |
| K1–S6 | 3.070 | 1 | 0.096 | 1.44 | 1.63 |
| K4–S24 | 3.116 | 1 | 0.100 | 1.43 | 1.68 |
| K3–S29 | 3.118 | 1 | 0.100 | 1.43 | 1.68 |
| K1–S1 | 3.138 | 1 | 0.091 | 1.44 | 1.69 |
| K3–S24 | 3.150 | 1 | 0.087 | 1.45 | 1.70 |
| K3–S26 | 3.177 | 1 | 0.075 | 1.49 | 1.68 |
| K2–S18 | 3.189 | 1 | 0.088 | 1.47 | 1.72 |
| K1–S16 | 3.204 | 1 | 0.083 | 1.47 | 1.73 |
| K1–S27 | 3.208 | 1 | 0.083 | 1.48 | 1.73 |
| K3–S5 | 3.208 | 1 | 0.085 | 1.48 | 1.73 |
| K1–S4 | 3.245 | 1 | 0.077 | 1.49 | 1.75 |
| K4–S23 | 3.251 | 1 | 0.067 | 1.53 | 1.72 |
| K2–S25 | 3.253 | 1 | 0.070 | 1.50 | 1.76 |
| K4–S29 | 3.256 | 1 | 0.075 | 1.50 | 1.76 |
| K4–S26 | 3.263 | 1 | 0.075 | 1.50 | 1.76 |
| K2–S34 | 3.276 | 1 | 0.067 | 1.51 | 1.77 |
| K1–S25 | 3.290 | 1 | 0.073 | 1.51 | 1.78 |
| K2–S22 | 3.327 | 1 | 0.062 | 1.53 | 1.80 |
| K4–S14 | 3.390 | 1 | 0.059 | 1.56 | 1.83 |
| K1–S3 | 3.393 | 1 | 0.053 | 1.56 | 1.83 |
| K4–S32 | 3.454 | 1 | 0.037 | 1.62 | 1.83 |
| K3–S9 | 3.456 | 1 | 0.044 | 1.59 | 1.87 |
| K3–S36 | 3.477 | 1 | 0.042 | 1.60 | 1.88 |
| K4–S33 | 3.504 | 1 | 0.036 | 1.65 | 1.86 |
| K2–S15 | 3.505 | 1 | 0.039 | 1.61 | 1.89 |
| K2–S30 | 3.514 | 1 | 0.047 | 1.58 | 1.93 |
| K2–S7 | 3.525 | 1 | 0.038 | 1.62 | 1.90 |
| K2–S30 | 3.657 | 1 | 0.035 | 1.65 | 2.01 |
| K3–S32 | 3.684 | 1 | 0.031 | 1.66 | 2.03 |
| Rb2–S18 | 3.210 | 1 | 0.102 | 1.54 | 1.67 |
| Rb4–S30 | 3.241 | 1 | 0.095 | 1.56 | 1.69 |
| Rb4–S4 | 3.365 | 1 | 0.069 | 1.65 | 1.72 |
| Rb3–S26 | 3.377 | 1 | 0.080 | 1.62 | 1.76 |
| Rb2–S1 | 3.388 | 1 | 0.076 | 1.63 | 1.76 |
| Rb3–S11 | 3.392 | 1 | 0.070 | 1.63 | 1.76 |
| Rb4–S1 | 3.409 | 1 | 0.075 | 1.64 | 1.77 |
| Rb4–S7 | 3.416 | 1 | 0.067 | 1.64 | 1.78 |
| Rb3–S17 | 3.417 | 1 | 0.060 | 1.67 | 1.74 |
| Rb1–S20 | 3.465 | 1 | 0.058 | 1.66 | 1.80 |
| Rb4–S25 | 3.492 | 1 | 0.063 | 1.68 | 1.82 |
| Rb1–S5 | 3.514 | 1 | 0.051 | 1.69 | 1.83 |
| Rb2–S16 | 3.530 | 1 | 0.053 | 1.69 | 1.84 |
| Rb4–S27 | 3.532 | 1 | 0.047 | 1.73 | 1.80 |
| Rb2–S28 | 3.558 | 1 | 0.050 | 1.71 | 1.85 |
| Rb3–S33 | 3.558 | 1 | 0.053 | 1.71 | 1.85 |
| Rb2–S13 | 3.567 | 1 | 0.053 | 1.71 | 1.85 |
| Rb2–S10 | 3.576 | 1 | 0.047 | 1.72 | 1.86 |
| Rb2–S3 | 3.579 | 1 | 0.049 | 1.72 | 1.86 |
| Rb3–S14 | 3.589 | 1 | 0.054 | 1.69 | 1.90 |
| Rb4–S34 | 3.605 | 1 | 0.045 | 1.73 | 1.87 |
| Rb2–S19 | 3.629 | 1 | 0.042 | 1.74 | 1.89 |
| Rb1–S2 | 3.650 | 1 | 0.046 | 1.72 | 1.93 |
| Rb3–S23 | 3.676 | 1 | 0.042 | 1.76 | 1.91 |
| Rb3–S14 | 3.696 | 1 | 0.044 | 1.74 | 1.96 |
| Rb1–S11 | 3.713 | 1 | 0.037 | 1.78 | 1.93 |
| Rb1–S21 | 3.718 | 1 | 0.036 | 1.78 | 1.93 |
| Rb1–S14 | 3.721 | 1 | 0.041 | 1.75 | 1.97 |
| Rb4–S25 | 3.775 | 1 | 0.038 | 1.77 | 2.00 |
| Rb1–S35 | 3.777 | 1 | 0.032 | 1.81 | 1.96 |
| Rb2–S13 | 3.793 | 1 | 0.035 | 1.78 | 2.01 |
| Rb1–S2 | 3.814 | 1 | 0.035 | 1.79 | 2.02 |
| Rb1–S17 | 3.919 | 1 | 0.026 | 1.84 | 2.08 |
| Rb3–S32 | 3.975 | 1 | 0.022 | 1.91 | 2.07 |
| Rb3–S21 | 3.982 | 1 | 0.021 | 1.91 | 2.07 |
| K1–Ag1 | 3.487 | 1 | 0.051 | 1.60 | 1.88 |
| K3–Ag2 | 3.516 | 1 | 0.044 | 1.62 | 1.90 |
| Rb3–Hg2 | 3.683 | 1 | 0.047 | 1.73 | 1.95 |
| K4–As12 | 3.537 | 1 | 0.047 | 1.59 | 1.95 |
| K1–As4 | 3.673 | 1 | 0.040 | 1.65 | 2.02 |
| K1–As1 | 3.729 | 1 | 0.034 | 1.68 | 2.05 |
| K4–As11 | 3.759 | 1 | 0.045 | 1.65 | 2.11 |
| K1–As12 | 3.771 | 1 | 0.044 | 1.66 | 2.11 |
| Rb4–Ag1 | 3.684 | 1 | 0.042 | 1.77 | 1.92 |
| Rb2–Ag1 | 3.950 | 1 | 0.032 | 1.86 | 2.09 |
| Rb4–As9 | 3.701 | 1 | 0.046 | 1.74 | 1.96 |
| Rb1–As5 | 4.290 | 1 | 0.025 | 1.93 | 2.36 |
| K2–Hg1 | 4.125 | 1 | 0.024 | 1.81 | 2.31 |
| K1–Rb4 | 4.361 | 1 | 0.014 | 2.14 | 2.22 |
| K4–Rb3 | 4.486 | 1 | 0.013 | 2.15 | 2.33 |
| K4–Rb3 | 4.569 | 1 | 0.010 | 2.19 | 2.38 |

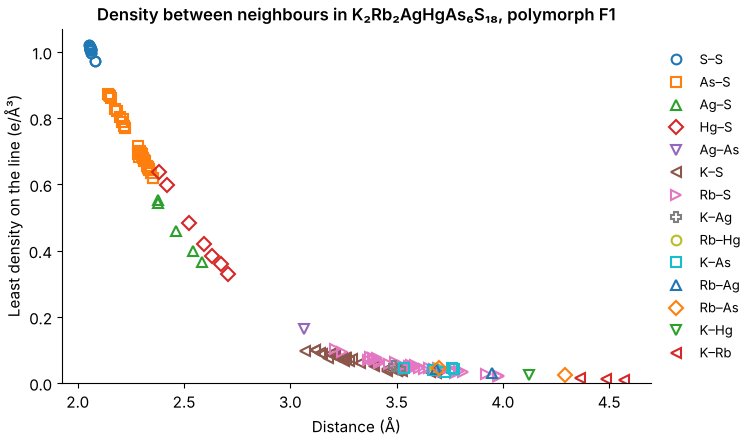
Ordering F1-1 (P1). The least electron density on the straight line between each pair of neighbours, against their distance.

This is the density in e/Å³ along the densest contact of each pair of elements, against the share of the way from the first atom to the second.

| Share | S–S, 2.05 Å | As–S, 2.14 Å | Ag–S, 2.38 Å | Hg–S, 2.38 Å | Ag–As, 3.06 Å | K–S, 3.12 Å | Rb–S, 3.21 Å | K–Ag, 3.49 Å | Rb–Hg, 3.68 Å | K–As, 3.54 Å | Rb–Ag, 3.68 Å | Rb–As, 3.70 Å | K–Hg, 4.12 Å | K–Rb, 4.36 Å |
| --- | --- | --- | --- | --- | --- | --- | --- | --- | --- | --- | --- | --- | --- | --- |
| 0.15 | 15.2 | 40.2 | 19.9 | 37.5 | 13.4 | 4.11 | 5.62 | 3.6 | 3.55 | 3.54 | 3.54 | 3.5 | 2.65 | 2.31 |
| 0.20 | 3.9 | 13 | 12.5 | 15.2 | 5.88 | 2.59 | 2.47 | 1.92 | 1.78 | 1.84 | 1.78 | 1.76 | 1.05 | 0.828 |
| 0.25 | 1.71 | 4.32 | 6.42 | 7.44 | 2.27 | 1.3 | 1.39 | 0.831 | 0.871 | 0.783 | 0.865 | 0.854 | 0.359 | 0.263 |
| 0.30 | 1.33 | 1.87 | 2.99 | 3.53 | 0.921 | 0.595 | 0.718 | 0.337 | 0.386 | 0.312 | 0.382 | 0.376 | 0.121 | 0.0848 |
| 0.35 | 1.2 | 1.16 | 1.46 | 1.77 | 0.424 | 0.27 | 0.353 | 0.14 | 0.168 | 0.127 | 0.165 | 0.162 | 0.0466 | 0.0327 |
| 0.40 | 1.1 | 0.941 | 0.829 | 1.03 | 0.237 | 0.139 | 0.18 | 0.0698 | 0.0787 | 0.0621 | 0.0766 | 0.0755 | 0.0262 | 0.0184 |
| 0.45 | 1.04 | 0.874 | 0.596 | 0.73 | 0.172 | 0.101 | 0.112 | 0.0513 | 0.0495 | 0.0471 | 0.0461 | 0.0479 | 0.0239 | 0.0146 |
| 0.50 | 1.02 | 0.882 | 0.554 | 0.641 | 0.167 | 0.113 | 0.104 | 0.0571 | 0.05 | 0.0578 | 0.0428 | 0.0499 | 0.0294 | 0.0142 |
| 0.55 | 1.04 | 0.927 | 0.616 | 0.671 | 0.206 | 0.164 | 0.139 | 0.0809 | 0.0725 | 0.0902 | 0.0564 | 0.0736 | 0.0424 | 0.0164 |
| 0.60 | 1.1 | 1.01 | 0.751 | 0.779 | 0.289 | 0.26 | 0.217 | 0.132 | 0.127 | 0.151 | 0.0919 | 0.124 | 0.0684 | 0.0255 |
| 0.65 | 1.2 | 1.13 | 0.939 | 0.941 | 0.435 | 0.424 | 0.36 | 0.24 | 0.24 | 0.258 | 0.172 | 0.217 | 0.126 | 0.0558 |
| 0.70 | 1.32 | 1.27 | 1.16 | 1.14 | 0.654 | 0.681 | 0.594 | 0.499 | 0.502 | 0.439 | 0.367 | 0.379 | 0.263 | 0.148 |
| 0.75 | 1.71 | 1.55 | 1.4 | 1.36 | 1.06 | 1.02 | 0.922 | 1.23 | 1.18 | 0.725 | 0.928 | 0.643 | 0.65 | 0.409 |
| 0.80 | 3.89 | 3.18 | 2.15 | 2.11 | 2.35 | 1.38 | 1.29 | 3.47 | 3.23 | 1.36 | 2.73 | 1.18 | 1.91 | 1.06 |
| 0.85 | 15.2 | 12.5 | 7.61 | 7.57 | 9.35 | 2.32 | 2.07 | 9.83 | 9.63 | 4.61 | 8.38 | 3.69 | 6.54 | 2.38 |

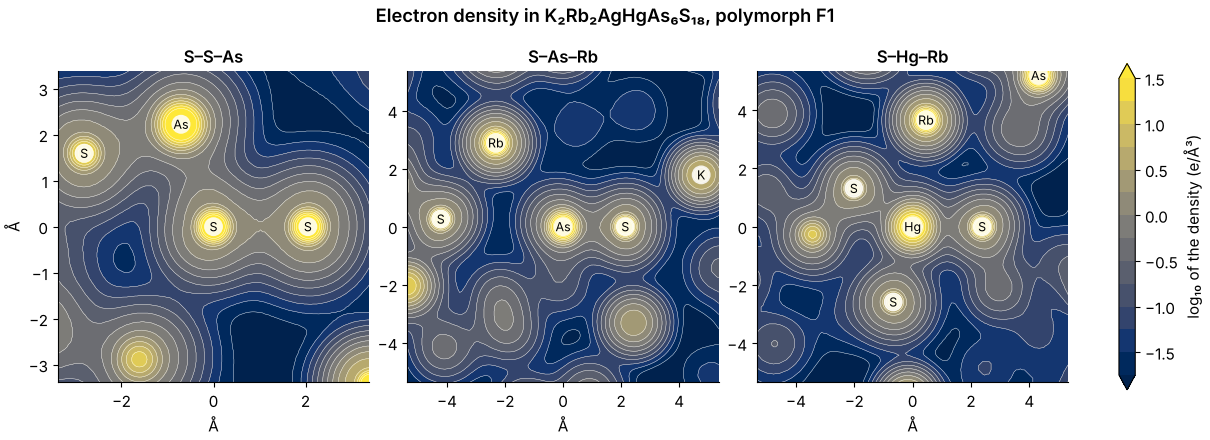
Ordering F1-1 (P1). The density of all electrons in planes through S–S–As, S–As–Rb and S–Hg–Rb, with contours a quarter of a decade apart. Atoms within 0.35 Å of a plane are labelled.

The electron localisation function, ELF, is near 1 where electrons pair, 0.5 in a uniform gas, and near 0 between closed shells. It was found from the smooth valence orbitals on a grid of 48×90×96 points, so it is only qualitative near a nucleus, and means nothing inside the cores. These are its values along the same lines.

| Share | S–S | As–S | Ag–S | Hg–S | Ag–As | K–S | Rb–S | K–Ag | Rb–Hg | K–As | Rb–Ag | Rb–As | K–Hg | K–Rb |
| --- | --- | --- | --- | --- | --- | --- | --- | --- | --- | --- | --- | --- | --- | --- |
| 0.25 | 0.56 | 0.54 | 0.59 | 0.56 | 0.50 | 0.85 | 0.89 | 0.83 | 0.87 | 0.83 | 0.87 | 0.87 | 0.71 | 0.62 |
| 0.30 | 0.70 | 0.65 | 0.48 | 0.47 | 0.35 | 0.75 | 0.84 | 0.64 | 0.77 | 0.65 | 0.77 | 0.77 | 0.31 | 0.18 |
| 0.35 | 0.78 | 0.72 | 0.33 | 0.36 | 0.22 | 0.40 | 0.64 | 0.24 | 0.47 | 0.24 | 0.46 | 0.47 | 0.04 | 0.02 |
| 0.40 | 0.81 | 0.74 | 0.20 | 0.27 | 0.14 | 0.09 | 0.24 | 0.04 | 0.10 | 0.04 | 0.10 | 0.09 | 0.01 | 0.01 |
| 0.45 | 0.82 | 0.76 | 0.20 | 0.27 | 0.11 | 0.04 | 0.06 | 0.02 | 0.03 | 0.02 | 0.03 | 0.03 | 0.01 | 0.01 |
| 0.50 | 0.82 | 0.77 | 0.35 | 0.39 | 0.21 | 0.13 | 0.07 | 0.06 | 0.04 | 0.14 | 0.03 | 0.06 | 0.03 | 0.01 |
| 0.55 | 0.81 | 0.79 | 0.59 | 0.60 | 0.51 | 0.53 | 0.31 | 0.14 | 0.15 | 0.65 | 0.08 | 0.43 | 0.06 | 0.01 |
| 0.60 | 0.81 | 0.79 | 0.78 | 0.77 | 0.77 | 0.82 | 0.71 | 0.20 | 0.31 | 0.90 | 0.14 | 0.86 | 0.11 | 0.02 |
| 0.65 | 0.77 | 0.76 | 0.85 | 0.83 | 0.85 | 0.90 | 0.86 | 0.24 | 0.37 | 0.92 | 0.20 | 0.92 | 0.19 | 0.12 |
| 0.70 | 0.69 | 0.69 | 0.85 | 0.83 | 0.88 | 0.92 | 0.91 | 0.29 | 0.40 | 0.91 | 0.26 | 0.91 | 0.26 | 0.52 |
| 0.75 | 0.55 | 0.55 | 0.79 | 0.76 | 0.87 | 0.92 | 0.91 | 0.41 | 0.44 | 0.90 | 0.37 | 0.90 | 0.35 | 0.80 |

| Pair | Mean ELF where the density is least |
| --- | --- |
| S–S | 0.82 |
| As–S | 0.74 |
| Ag–S | 0.26 |
| Hg–S | 0.33 |
| Ag–As | 0.14 |
| K–S | 0.03 |
| Rb–S | 0.03 |
| K–Ag | 0.02 |
| Rb–Hg | 0.03 |
| K–As | 0.02 |
| Rb–Ag | 0.02 |
| Rb–As | 0.02 |
| K–Hg | 0.01 |
| K–Rb | 0.01 |

Its maxima above 0.6 that lie over 0.45 Å from every nucleus mark bonding pairs, lone pairs, or the closed outer shell of an anion or a cation. One this close to a heavy atom can lie inside its core. In a void with almost no density the function is unreliable. Those over 0.5 Å beyond the nearest atom's covalent radius aren't listed. This is the highest beside each site.

| Nearest site | ELF | Fractional position | Distance (Å) | Next nearest | Its distance (Å) |
| --- | --- | --- | --- | --- | --- |
| S34 | 0.95 | 0.896 0.700 0.625 | 0.82 | S36 | 2.43 |
| S12 | 0.95 | 0.646 0.178 0.458 | 0.88 | S10 | 2.43 |
| S16 | 0.95 | 0.104 0.100 0.917 | 0.80 | K1 | 2.41 |
| S33 | 0.95 | 0.875 0.511 0.979 | 0.88 | S28 | 2.46 |
| S7 | 0.95 | 0.417 0.789 0.667 | 0.85 | S8 | 2.47 |
| S28 | 0.95 | 0.667 0.467 0.823 | 0.87 | S33 | 2.44 |
| S20 | 0.95 | 0.042 0.144 0.427 | 0.88 | S19 | 2.50 |
| S27 | 0.95 | 0.812 0.844 0.000 | 0.82 | S35 | 2.41 |
| S11 | 0.95 | 0.667 0.178 0.104 | 0.86 | S3 | 2.47 |
| S3 | 0.95 | 0.604 0.200 0.906 | 0.90 | S11 | 2.51 |
| S36 | 0.95 | 0.979 0.822 0.510 | 0.78 | S34 | 2.36 |
| S21 | 0.95 | 0.229 0.222 0.052 | 0.83 | S16 | 2.43 |
| S23 | 0.95 | 0.229 0.567 0.000 | 0.90 | S15 | 2.49 |
| S35 | 0.95 | 0.979 0.878 0.167 | 0.84 | S27 | 2.51 |
| S31 | 0.95 | 0.812 0.556 0.500 | 0.81 | S32 | 2.39 |
| S10 | 0.95 | 0.500 0.133 0.615 | 0.83 | S12 | 2.43 |
| S15 | 0.95 | 0.250 0.500 0.833 | 0.85 | S23 | 2.41 |
| S4 | 0.95 | 0.458 0.778 0.000 | 0.92 | S9 | 2.46 |
| S8 | 0.95 | 0.333 0.867 0.521 | 0.82 | S7 | 2.36 |
| S19 | 0.95 | 0.104 0.156 0.625 | 0.88 | S20 | 2.41 |
| S9 | 0.95 | 0.417 0.844 0.167 | 0.82 | S4 | 2.50 |
| S32 | 0.95 | 0.771 0.600 0.333 | 0.87 | S31 | 2.39 |
| S17 | 0.93 | 0.250 0.267 0.323 | 0.83 | As7 | 2.59 |
| S24 | 0.93 | 0.292 0.589 0.271 | 0.84 | K4 | 2.33 |
| S13 | 0.93 | 0.375 0.244 0.740 | 0.82 | As8 | 2.52 |
| S22 | 0.93 | 0.167 0.522 0.552 | 0.83 | As6 | 2.64 |
| As6 | 0.93 | 0.854 0.333 0.427 | 1.26 | S20 | 2.96 |
| As1 | 0.93 | 0.312 0.022 0.042 | 1.30 | K1 | 2.58 |
| S6 | 0.93 | 0.188 0.889 0.667 | 0.82 | As2 | 2.50 |
| As9 | 0.93 | 0.646 0.656 0.927 | 1.23 | Rb4 | 2.55 |
| As12 | 0.93 | 0.042 0.689 0.042 | 1.25 | K4 | 2.34 |
| S29 | 0.93 | 0.125 0.744 0.240 | 0.87 | K4 | 2.55 |
| S18 | 0.93 | 0.833 0.433 0.656 | 0.90 | K2 | 2.32 |
| S5 | 0.93 | 0.708 0.022 0.406 | 0.91 | As3 | 2.57 |
| S1 | 0.93 | 0.604 0.056 0.792 | 0.86 | As4 | 2.53 |
| S2 | 0.93 | 0.458 0.089 0.260 | 0.88 | As1 | 2.53 |
| S30 | 0.93 | 0.625 0.589 0.729 | 0.82 | As10 | 2.55 |
| As8 | 0.92 | 0.375 0.311 0.948 | 1.21 | S3 | 2.87 |
| S26 | 0.92 | 0.625 0.678 0.146 | 0.84 | K3 | 2.50 |
| S14 | 0.92 | 0.958 0.322 0.219 | 0.85 | As5 | 2.58 |
| As2 | 0.92 | 0.167 0.978 0.469 | 1.29 | Ag2 | 2.70 |
| S25 | 0.92 | 0.042 0.689 0.823 | 0.90 | K2 | 2.44 |
| As5 | 0.92 | 0.958 0.344 0.979 | 1.22 | S33 | 2.74 |
| As4 | 0.91 | 0.729 0.011 0.021 | 1.32 | S27 | 2.79 |
| As11 | 0.91 | 0.125 0.667 0.469 | 1.17 | S8 | 2.80 |
| As10 | 0.91 | 0.500 0.622 0.510 | 1.16 | S31 | 2.71 |
| Rb1 | 0.90 | 0.812 0.156 0.271 | 0.78 | S2 | 3.39 |
| Rb3 | 0.90 | 0.604 0.422 0.156 | 0.75 | S26 | 3.07 |
| Rb2 | 0.90 | 0.833 0.278 0.760 | 0.77 | S18 | 2.78 |
| Rb4 | 0.90 | 0.667 0.778 0.781 | 0.75 | S34 | 2.87 |
| As7 | 0.89 | 0.396 0.300 0.531 | 0.87 | Hg1 | 2.39 |
| As3 | 0.89 | 0.729 0.933 0.583 | 0.86 | Ag1 | 2.24 |
| K4 | 0.88 | 0.021 0.578 0.188 | 0.67 | S32 | 2.80 |
| K3 | 0.88 | 0.729 0.811 0.281 | 0.67 | S5 | 2.87 |
| K2 | 0.88 | 0.000 0.567 0.656 | 0.69 | S22 | 2.84 |
| K1 | 0.88 | 0.271 0.933 0.865 | 0.65 | S25 | 2.84 |
| Ag1 | 0.63 | 0.896 0.944 0.698 | 0.52 | S6 | 2.11 |
| Ag2 | 0.62 | 0.417 0.911 0.344 | 0.52 | S5 | 2.05 |
| Hg1 | 0.61 | 0.396 0.389 0.667 | 0.48 | S13 | 2.04 |
| Hg2 | 0.61 | 0.312 0.467 0.406 | 0.48 | S22 | 2.21 |

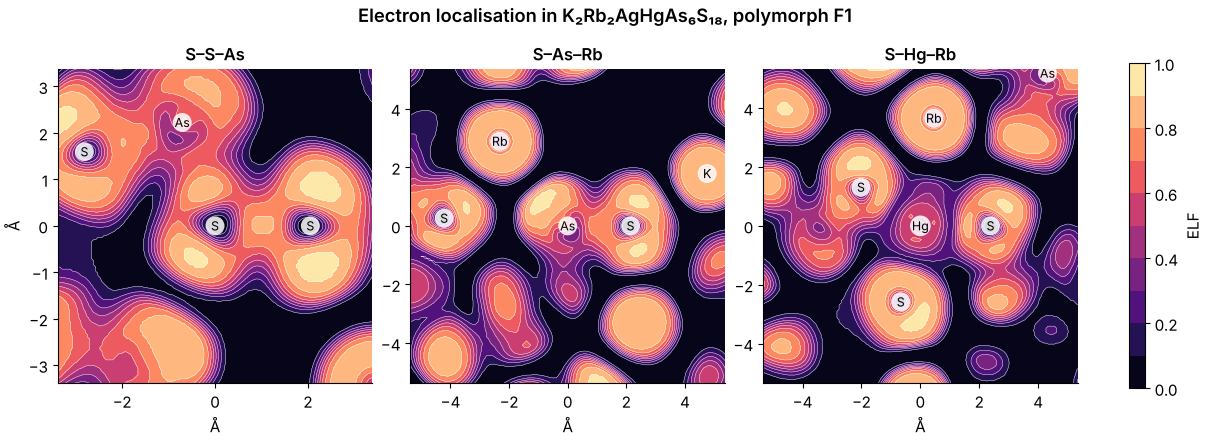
Ordering F1-1 (P1). The electron localisation function of the valence electrons in planes through S–S–As, S–As–Rb and S–Hg–Rb. Atoms within 0.35 Å of a plane are labelled, and values inside their cores mean nothing. Any specks or ragged edges where the density is low are numerical noise.

VASP averages an electron's electrostatic energy in the smooth density over a small sphere round each nucleus. Between atoms of one element, a lower energy tends to bind the core electrons more tightly. It isn't a core level, which also feels exchange and correlation, and the true shape of the atom's own shells inside its sphere. So calculated core levels can split by more or less. These are VASP's values in eV, with the atoms in order of atomic number.

```
 average (electrostatic) potential at core
       1-141.9278       2-141.2322       3-142.8944       4-142.6916       5-141.2731
       6-141.4089       7-142.4760       8-142.6307       9-142.5285      10-142.5399
      11-142.7585      12-142.5648      13-141.9322      14-141.1779      15-142.7615
      16-143.0011      17-141.9985      18-141.3041      19-142.4757      20-142.5362
      21-142.7444      22-141.7938      23-142.7675      24-141.6311      25-141.2421
      26-141.1665      27-142.6837      28-142.7928      29-141.0742      30-141.5753
      31-142.6206      32-142.4505      33-142.7451      34-142.5362      35-142.5759
      36-142.4067      37 -83.5016      38 -83.4631      39 -83.1873      40 -83.4666
      41 -39.6641      42 -39.7386      43 -39.7263      44 -40.1636      45 -39.8147
      46 -39.7232      47 -39.8231      48 -39.9917      49 -39.8862      50 -39.6886
      51 -39.5456      52 -39.8655      53 -58.4332      54 -58.2559      55 -58.4286
      56 -58.3094      57 -96.6392      58 -95.8114      59 -98.0514      60 -98.2925
```

| Site | Energy at the core (eV) | Below the element's mean (eV) | Madelung potential of the Bader charges (V) | Of the nominal charges (V) |
| --- | --- | --- | --- | --- |
| K1 | -83.502 | +0.10 | -5.02 | -7.98 |
| K2 | -83.463 | +0.06 | -6.35 | -11.38 |
| K3 | -83.187 | -0.22 | -6.87 | -13.37 |
| K4 | -83.467 | +0.06 | -5.59 | -7.85 |
| Rb1 | -58.433 | +0.08 | -6.10 | -12.11 |
| Rb2 | -58.256 | -0.10 | -5.52 | -11.11 |
| Rb3 | -58.429 | +0.07 | -5.19 | -9.84 |
| Rb4 | -58.309 | -0.05 | -5.00 | -6.66 |
| Ag1 | -96.639 | +0.41 | -3.00 | -8.50 |
| Ag2 | -95.811 | -0.41 | -5.48 | -13.44 |
| Hg1 | -98.051 | -0.12 | -5.46 | -8.22 |
| Hg2 | -98.293 | +0.12 | -4.94 | -8.52 |
| As1 | -39.664 | -0.14 | -6.74 | -40.18 |
| As2 | -39.739 | -0.06 | -7.95 | -38.14 |
| As3 | -39.726 | -0.08 | -7.25 | -36.77 |
| As4 | -40.164 | +0.36 | -5.66 | -37.23 |
| As5 | -39.815 | +0.01 | -6.39 | -38.50 |
| As6 | -39.723 | -0.08 | -7.32 | -33.56 |
| As7 | -39.823 | +0.02 | -6.82 | -36.02 |
| As8 | -39.992 | +0.19 | -6.33 | -39.57 |
| As9 | -39.886 | +0.08 | -6.27 | -34.65 |
| As10 | -39.689 | -0.11 | -7.13 | -37.31 |
| As11 | -39.546 | -0.26 | -7.92 | -38.00 |
| As12 | -39.865 | +0.06 | -5.99 | -34.05 |
| S1 | -141.928 | -0.26 | +7.00 | +20.05 |
| S2 | -141.232 | -0.96 | +4.91 | +15.66 |
| S3 | -142.894 | +0.70 | +3.71 | +16.88 |
| S4 | -142.692 | +0.50 | +3.56 | +18.20 |
| S5 | -141.273 | -0.92 | +5.22 | +17.22 |
| S6 | -141.409 | -0.78 | +4.96 | +17.56 |
| S7 | -142.476 | +0.28 | +2.26 | +14.78 |
| S8 | -142.631 | +0.44 | +2.00 | +20.22 |
| S9 | -142.529 | +0.34 | +2.04 | +12.80 |
| S10 | -142.540 | +0.35 | +1.81 | +14.68 |
| S11 | -142.758 | +0.57 | +3.43 | +15.83 |
| S12 | -142.565 | +0.37 | +0.76 | +13.42 |
| S13 | -141.932 | -0.26 | +5.60 | +18.38 |
| S14 | -141.178 | -1.01 | +7.02 | +18.68 |
| S15 | -142.762 | +0.57 | +2.73 | +14.39 |
| S16 | -143.001 | +0.81 | +4.13 | +17.58 |
| S17 | -141.999 | -0.19 | +5.13 | +19.35 |
| S18 | -141.304 | -0.89 | +6.60 | +21.69 |
| S19 | -142.476 | +0.28 | +2.09 | +15.06 |
| S20 | -142.536 | +0.34 | +1.96 | +15.74 |
| S21 | -142.744 | +0.55 | +3.27 | +16.47 |
| S22 | -141.794 | -0.40 | +6.39 | +27.22 |
| S23 | -142.768 | +0.58 | +3.56 | +18.22 |
| S24 | -141.631 | -0.56 | +5.71 | +19.05 |
| S25 | -141.242 | -0.95 | +6.96 | +20.15 |
| S26 | -141.167 | -1.03 | +6.96 | +19.60 |
| S27 | -142.684 | +0.49 | +3.76 | +18.73 |
| S28 | -142.793 | +0.60 | +2.58 | +13.79 |
| S29 | -141.074 | -1.12 | +5.75 | +17.74 |
| S30 | -141.575 | -0.62 | +6.23 | +19.25 |
| S31 | -142.621 | +0.43 | +2.16 | +19.10 |
| S32 | -142.451 | +0.26 | +2.41 | +13.82 |
| S33 | -142.745 | +0.55 | +3.54 | +18.06 |
| S34 | -142.536 | +0.34 | +2.36 | +14.70 |
| S35 | -142.576 | +0.38 | +1.92 | +12.93 |
| S36 | -142.407 | +0.21 | +1.98 | +17.68 |

The Madelung potentials are Ewald sums over point charges at the other nuclei. A higher one binds electrons more tightly, but it leaves out the atom's own charge and the shapes of its neighbours, so it need not follow small shifts. Their energy, E = ½ Σ qV, is -1.63 eV per atom with the Bader charges and -29.90 with the nominal ones.

### Ordering F1-16 (P1)

The cell has 60 atoms, and these vectors in Å, which fix the axes x, y and z and all fractional coordinates: a₁ = (7.1932, 0.0075, 0.0233); a₂ = (-3.1390, 14.6072, -0.0147); a₃ = (-0.6199, -0.7384, 15.2902). The density is that of r²SCAN+rVV10 in VASP at 600 eV, on a 3×1×1 mesh of k-points, and is tabulated on a grid of 108×216×240 points.

```
       N       E                     dE             d eps       ncg     rms          rms(c)
DAV:   1    -0.711341913443E+03   -0.71134E+03   -0.17185E+01  1888   0.269E+01    0.728E+00
DAV:   2    -0.710917857407E+03    0.42406E+00   -0.52989E+00  1928   0.128E+01    0.162E+01
DAV:   3    -0.710905602064E+03    0.12255E-01   -0.70387E-01  2256   0.241E+00    0.126E+01
DAV:   4    -0.710850258675E+03    0.55343E-01   -0.13803E-01  2552   0.195E+00    0.311E+00
DAV:   5    -0.710795661211E+03    0.54597E-01   -0.30435E-01  2136   0.465E+00    0.328E+00
DAV:   6    -0.710816876604E+03   -0.21215E-01   -0.25826E-01  2040   0.127E+00    0.241E+00
DAV:   7    -0.710812113440E+03    0.47632E-02   -0.21185E-02  2264   0.831E-01    0.202E+00
DAV:   8    -0.710812208151E+03   -0.94712E-04   -0.59363E-03  2192   0.230E-01    0.127E+00
DAV:   9    -0.710811075670E+03    0.11325E-02   -0.17500E-03  2184   0.324E-01    0.396E-01
DAV:  10    -0.710810883980E+03    0.19169E-03   -0.22366E-03  2000   0.126E-01    0.198E-01
DAV:  11    -0.710810887012E+03   -0.30323E-05   -0.28825E-04  1896   0.580E-02    0.123E-01
DAV:  12    -0.710810854740E+03    0.32272E-04   -0.33214E-05  1040   0.504E-02    0.106E-01
DAV:  13    -0.710810838590E+03    0.16150E-04   -0.28556E-04  1720   0.815E-02    0.331E-02
DAV:  14    -0.710810845436E+03   -0.68457E-05   -0.11697E-04  1216   0.275E-02
   1 F= -.71081085E+03 E0= -.71081085E+03  d E =-.578711E-68
```

This is critic2's table, with the atoms in order of atomic number. Volumes are in bohr³, each of 0.14818 Å³. The last column has the valence electrons in each basin, and the columns cp, ncp and mult, which label the sites, aren't used. Nor are Pop and Lap, the sums of the whole density and its Laplacian, which the cusps spoil.

```
* Integrated atomic properties
# Integrable properties 1 to 4
# Id   cp   ncp   Name  Z   mult     Volume            Pop             Lap          electrons
  1    1    1      S    16  --   2.04237239E+02  1.68371226E+01  2.71849232E-02  6.75516112E+00
  2    2    2      S    16  --   2.34058478E+02  1.68444393E+01  4.64452423E-02  6.73252556E+00
  3    3    3      S    16  --   1.78614579E+02  1.63005772E+01  1.41395877E-01  6.36324497E+00
  4    4    4      S    16  --   1.81843916E+02  1.60215280E+01 -4.43364911E-01  6.39737392E+00
  5    5    5      S    16  --   2.11926399E+02  1.65523147E+01  1.92754030E-02  6.74444480E+00
  6    6    6      S    16  --   1.96324208E+02  1.65169739E+01  9.44319918E-01  6.69157977E+00
  7    7    7      S    16  --   1.82023786E+02  1.60204340E+01  1.81240062E-01  6.37345686E+00
  8    8    8      S    16  --   1.50053680E+02  1.62240330E+01  4.05110053E-01  6.30197201E+00
  9    9    9      S    16  --   1.99214506E+02  1.60560395E+01 -6.40278519E-02  6.34011511E+00
  10   10   10     S    16  --   1.80950174E+02  1.63065370E+01  2.57104519E-01  6.32118973E+00
  11   11   11     S    16  --   1.94316977E+02  1.69930789E+01 -3.44667880E-01  6.36349541E+00
  12   12   12     S    16  --   1.77136288E+02  1.67398829E+01  3.91129821E-02  6.27199428E+00
  13   13   13     S    16  --   2.25089147E+02  1.68047006E+01  5.64757361E-03  6.64159890E+00
  14   14   14     S    16  --   2.69556975E+02  1.70065571E+01  6.02504263E-01  6.85158587E+00
  15   15   15     S    16  --   1.94900675E+02  1.59559448E+01  4.18616957E-01  6.34063448E+00
  16   16   16     S    16  --   1.81479038E+02  1.62129771E+01 -1.12418463E-01  6.38296655E+00
  17   17   17     S    16  --   2.32815060E+02  1.84388389E+01  2.39126276E+00  6.62251738E+00
  18   18   18     S    16  --   2.08409709E+02  1.63838498E+01 -1.99419066E+00  6.77750415E+00
  19   19   19     S    16  --   1.74028560E+02  1.61978662E+01 -4.54057764E-01  6.34917112E+00
  20   20   20     S    16  --   1.85620130E+02  1.62330418E+01  1.47672922E-01  6.33145490E+00
  21   21   21     S    16  --   1.90359736E+02  1.62612913E+01 -5.37982149E-02  6.34680469E+00
  22   22   22     S    16  --   1.76100222E+02  1.69005034E+01  1.67431915E-01  6.69573680E+00
  23   23   23     S    16  --   1.83859096E+02  1.60912552E+01  2.48150072E-01  6.37232955E+00
  24   24   24     S    16  --   1.93603517E+02  1.61792641E+01  3.38017288E+00  6.65853574E+00
  25   25   25     S    16  --   2.51615467E+02  1.66059925E+01  3.32178064E-01  6.84038490E+00
  26   26   26     S    16  --   2.47213036E+02  1.71183604E+01  1.06504684E-01  6.83684503E+00
  27   27   27     S    16  --   1.77430730E+02  1.62737976E+01  4.70407127E-01  6.39644424E+00
  28   28   28     S    16  --   1.87232850E+02  1.58820440E+01  9.50946107E-03  6.33401145E+00
  29   29   29     S    16  --   2.05450038E+02  1.65149740E+01 -2.51035679E-01  6.77124364E+00
  30   30   30     S    16  --   2.04125738E+02  1.63212907E+01 -2.78892044E-01  6.73047478E+00
  31   31   31     S    16  --   1.67371357E+02  1.68154541E+01 -2.15813947E-01  6.32072658E+00
  32   32   32     S    16  --   2.02166754E+02  1.73531822E+01 -1.48311557E+00  6.37304054E+00
  33   33   33     S    16  --   1.80321498E+02  1.60292142E+01  3.29809390E-01  6.37111319E+00
  34   34   34     S    16  --   1.72024114E+02  1.62750692E+01  3.65088705E-02  6.35860469E+00
  35   35   35     S    16  --   2.02361132E+02  1.62980339E+01 -2.37772479E-01  6.33215540E+00
  36   36   36     S    16  --   1.72076694E+02  1.58653268E+01 -5.00289592E-01  6.31609511E+00
  37   37   37     K    19  --   1.36621593E+02  1.77480556E+01 -1.87900754E-02  8.18583988E+00
  38   38   38     K    19  --   1.55274088E+02  1.78925228E+01 -5.47940925E-01  8.14550202E+00
  39   39   39     K    19  --   1.59505188E+02  1.80474512E+01 -5.78741625E-01  8.14694514E+00
  40   40   40     K    19  --   1.47954760E+02  1.77336831E+01  1.84692251E-01  8.15803789E+00
  41   41   41     As   33  --   1.47538471E+02  3.07404038E+01  2.43792375E-02  1.42311366E+01
  42   42   42     As   33  --   1.36728901E+02  3.26593498E+01 -9.03755135E-02  1.41570152E+01
  43   43   43     As   33  --   1.26491430E+02  3.29408048E+01  6.95053570E-01  1.42157420E+01
  44   44   44     As   33  --   1.47633079E+02  3.09103816E+01  2.66689211E-02  1.42227621E+01
  45   45   45     As   33  --   1.41562937E+02  3.22011879E+01  2.95191098E-01  1.42032357E+01
  46   46   46     As   33  --   1.63985495E+02  3.06597247E+01 -2.50655829E-02  1.41967014E+01
  47   47   47     As   33  --   1.28517290E+02  3.11843040E+01 -3.02557025E-01  1.41998000E+01
  48   48   48     As   33  --   1.40084685E+02  3.14014270E+01 -2.56442680E-01  1.42047403E+01
  49   49   49     As   33  --   1.63600358E+02  3.18533841E+01  7.55822886E-02  1.42578310E+01
  50   50   50     As   33  --   1.32719440E+02  3.13490504E+01 -1.10855025E-01  1.41884803E+01
  51   51   51     As   33  --   1.33684131E+02  3.66205105E+01 -9.72064902E-02  1.41838460E+01
  52   52   52     As   33  --   1.61451448E+02  3.29927955E+01 -1.35714210E+00  1.42720023E+01
  53   53   53     Rb   37  --   2.16928009E+02  3.45182245E+01 -5.80092894E-02  8.13239117E+00
  54   54   54     Rb   37  --   1.88617609E+02  3.50059176E+01  3.12041423E-01  8.15952302E+00
  55   55   55     Rb   37  --   1.89045017E+02  3.47449188E+01  3.41167869E-02  8.17062506E+00
  56   56   56     Rb   37  --   1.87735745E+02  3.51963189E+01  5.92240275E-01  8.17399652E+00
  57   57   57     Ag   47  --   1.72447144E+02  4.50714658E+01 -5.30492764E-01  1.86873723E+01
  58   58   58     Ag   47  --   1.55388680E+02  4.52155960E+01  1.26828060E-01  1.85947985E+01
  59   59   59     Hg   80  --   1.59453322E+02  7.96894946E+01  1.76467486E+00  1.94227955E+01
  60   60   60     Hg   80  --   1.76545845E+02  8.23073987E+01 -4.43197054E+00  1.94803460E+01
------------------------------------------------------------------------------------------------
  Sum                            1.08454262E+04  1.44211616E+03 -1.41424650E-11  5.45999999E+02
```

critic2 took 18.3 s, reading the grids included, with 16 threads (AMD EPYC).

The basins hold 546.000 of the cell's 546 valence electrons, and fill 1607.13 of its 1607.13 Å³. An atom's charge is the valence count that the calculation gives it, less the electrons N in its basin. Its radius is that of a sphere of the basin's volume.

| Site | Atoms | Fractional position | Valence | N | Charge (e) | Volume (Å³) | Radius (Å) |
| --- | --- | --- | --- | --- | --- | --- | --- |
| K1 | 1 | 0.238 0.973 0.877 | 9 | 8.186 | +0.814 | 20.25 | 1.69 |
| K2 | 1 | 0.813 0.223 0.752 | 9 | 8.146 | +0.854 | 23.01 | 1.76 |
| K3 | 1 | 0.475 0.390 0.151 | 9 | 8.147 | +0.853 | 23.64 | 1.78 |
| K4 | 1 | 0.682 0.776 0.283 | 9 | 8.158 | +0.842 | 21.92 | 1.74 |
| Rb1 | 1 | 0.875 0.127 0.257 | 9 | 8.132 | +0.868 | 32.15 | 1.97 |
| Rb2 | 1 | 0.013 0.570 0.703 | 9 | 8.159 | +0.841 | 27.95 | 1.88 |
| Rb3 | 1 | 0.606 0.777 0.822 | 9 | 8.171 | +0.829 | 28.01 | 1.88 |
| Rb4 | 1 | 0.073 0.590 0.157 | 9 | 8.174 | +0.826 | 27.82 | 1.88 |
| Ag1 | 1 | 0.887 0.976 0.714 | 19 | 18.687 | +0.313 | 25.55 | 1.83 |
| Ag2 | 1 | 0.346 0.911 0.342 | 19 | 18.595 | +0.405 | 23.03 | 1.76 |
| Hg1 | 1 | 0.424 0.413 0.647 | 20 | 19.423 | +0.577 | 23.63 | 1.78 |
| Hg2 | 1 | 0.345 0.462 0.375 | 20 | 19.480 | +0.520 | 26.16 | 1.84 |
| As1 | 1 | 0.288 0.002 0.123 | 15 | 14.231 | +0.769 | 21.86 | 1.73 |
| As2 | 1 | 0.215 0.005 0.549 | 15 | 14.157 | +0.843 | 20.26 | 1.69 |
| As3 | 1 | 0.707 0.917 0.530 | 15 | 14.216 | +0.784 | 18.74 | 1.65 |
| As4 | 1 | 0.744 0.048 0.943 | 15 | 14.223 | +0.777 | 21.88 | 1.73 |
| As5 | 1 | 0.938 0.309 0.050 | 15 | 14.203 | +0.797 | 20.98 | 1.71 |
| As6 | 1 | 0.892 0.387 0.494 | 15 | 14.197 | +0.803 | 24.30 | 1.80 |
| As7 | 1 | 0.369 0.265 0.480 | 15 | 14.200 | +0.800 | 19.04 | 1.66 |
| As8 | 1 | 0.376 0.337 0.874 | 15 | 14.205 | +0.795 | 20.76 | 1.70 |
| As9 | 1 | 0.593 0.597 0.989 | 15 | 14.258 | +0.742 | 24.24 | 1.80 |
| As10 | 1 | 0.531 0.649 0.584 | 15 | 14.188 | +0.812 | 19.67 | 1.67 |
| As11 | 1 | 0.129 0.672 0.401 | 15 | 14.184 | +0.816 | 19.81 | 1.68 |
| As12 | 1 | 0.077 0.751 0.987 | 15 | 14.272 | +0.728 | 23.92 | 1.79 |
| S1 | 1 | 0.647 0.011 0.804 | 6 | 6.755 | -0.755 | 30.26 | 1.93 |
| S2 | 1 | 0.334 0.055 0.256 | 6 | 6.732 | -0.732 | 34.68 | 2.02 |
| S3 | 1 | 0.567 0.161 0.945 | 6 | 6.363 | -0.363 | 26.47 | 1.85 |
| S4 | 1 | 0.391 0.831 0.003 | 6 | 6.397 | -0.397 | 26.95 | 1.86 |
| S5 | 1 | 0.689 0.963 0.397 | 6 | 6.744 | -0.744 | 31.40 | 1.96 |
| S6 | 1 | 0.187 0.946 0.677 | 6 | 6.692 | -0.692 | 29.09 | 1.91 |
| S7 | 1 | 0.356 0.755 0.627 | 6 | 6.373 | -0.373 | 26.97 | 1.86 |
| S8 | 1 | 0.401 0.829 0.514 | 6 | 6.302 | -0.302 | 22.24 | 1.74 |
| S9 | 1 | 0.446 0.882 0.130 | 6 | 6.340 | -0.340 | 29.52 | 1.92 |
| S10 | 1 | 0.514 0.097 0.575 | 6 | 6.321 | -0.321 | 26.81 | 1.86 |
| S11 | 1 | 0.640 0.217 0.070 | 6 | 6.364 | -0.364 | 28.79 | 1.90 |
| S12 | 1 | 0.535 0.153 0.454 | 6 | 6.272 | -0.272 | 26.25 | 1.84 |
| S13 | 1 | 0.312 0.278 0.741 | 6 | 6.642 | -0.642 | 33.35 | 2.00 |
| S14 | 1 | 0.990 0.356 0.185 | 6 | 6.852 | -0.852 | 39.94 | 2.12 |
| S15 | 1 | 0.208 0.451 0.866 | 6 | 6.341 | -0.341 | 28.88 | 1.90 |
| S16 | 1 | 0.039 0.140 0.923 | 6 | 6.383 | -0.383 | 26.89 | 1.86 |
| S17 | 1 | 0.361 0.305 0.342 | 6 | 6.622 | -0.622 | 34.50 | 2.02 |
| S18 | 1 | 0.765 0.369 0.623 | 6 | 6.777 | -0.777 | 30.88 | 1.95 |
| S19 | 1 | 0.040 0.117 0.582 | 6 | 6.349 | -0.349 | 25.79 | 1.83 |
| S20 | 1 | 0.060 0.185 0.467 | 6 | 6.332 | -0.332 | 27.51 | 1.87 |
| S21 | 1 | 0.109 0.191 0.050 | 6 | 6.347 | -0.347 | 28.21 | 1.89 |
| S22 | 1 | 0.191 0.468 0.533 | 6 | 6.696 | -0.696 | 26.10 | 1.84 |
| S23 | 1 | 0.285 0.510 0.989 | 6 | 6.372 | -0.372 | 27.25 | 1.87 |
| S24 | 1 | 0.356 0.614 0.331 | 6 | 6.659 | -0.659 | 28.69 | 1.90 |
| S25 | 1 | 0.076 0.752 0.846 | 6 | 6.840 | -0.840 | 37.29 | 2.07 |
| S26 | 1 | 0.608 0.611 0.130 | 6 | 6.837 | -0.837 | 36.63 | 2.06 |
| S27 | 1 | 0.920 0.872 0.004 | 6 | 6.396 | -0.396 | 26.29 | 1.84 |
| S28 | 1 | 0.680 0.418 0.856 | 6 | 6.334 | -0.334 | 27.75 | 1.88 |
| S29 | 1 | 0.111 0.770 0.299 | 6 | 6.771 | -0.771 | 30.44 | 1.94 |
| S30 | 1 | 0.522 0.580 0.710 | 6 | 6.731 | -0.731 | 30.25 | 1.93 |
| S31 | 1 | 0.759 0.514 0.472 | 6 | 6.321 | -0.321 | 24.80 | 1.81 |
| S32 | 1 | 0.852 0.565 0.355 | 6 | 6.373 | -0.373 | 29.96 | 1.93 |
| S33 | 1 | 0.748 0.475 0.981 | 6 | 6.371 | -0.371 | 26.72 | 1.85 |
| S34 | 1 | 0.826 0.740 0.619 | 6 | 6.359 | -0.359 | 25.49 | 1.83 |
| S35 | 1 | 0.978 0.920 0.133 | 6 | 6.332 | -0.332 | 29.99 | 1.93 |
| S36 | 1 | 0.877 0.803 0.502 | 6 | 6.316 | -0.316 | 25.50 | 1.83 |

For an error bar the charges were found again in r²SCAN with lighter settings: 500 eV, a 2×1×1 mesh, a grid of 90×180×192 points and no rVV10.

```
* Integrated atomic properties
# Integrable properties 1 to 4
# Id   cp   ncp   Name  Z   mult     Volume            Pop             Lap          electrons
  1    1    1      S    16  --   2.04164010E+02  1.65667187E+01  2.31045178E-01  6.75966502E+00
  2    2    2      S    16  --   2.33966819E+02  1.85687119E+01 -1.59869221E-01  6.73361717E+00
  3    3    3      S    16  --   1.78740633E+02  1.63363849E+01  5.19872511E-01  6.36577152E+00
  4    4    4      S    16  --   1.82012987E+02  1.57195331E+01  2.66399952E-01  6.39987300E+00
  5    5    5      S    16  --   2.11890106E+02  1.66876942E+01  7.37587282E-02  6.74586535E+00
  6    6    6      S    16  --   1.96190989E+02  1.74830403E+01 -1.87125946E+00  6.69270260E+00
  7    7    7      S    16  --   1.82032582E+02  1.68156601E+01 -2.57619134E-01  6.37524313E+00
  8    8    8      S    16  --   1.50127935E+02  1.67252543E+01  3.03814569E-02  6.30337246E+00
  9    9    9      S    16  --   1.99136386E+02  1.64783780E+01 -5.95359507E-01  6.34162688E+00
  10   10   10     S    16  --   1.80997884E+02  1.56784964E+01 -8.03116746E-01  6.32265338E+00
  11   11   11     S    16  --   1.94341941E+02  1.58366079E+01  3.81943022E-01  6.36451737E+00
  12   12   12     S    16  --   1.77245905E+02  1.60755853E+01 -3.21284339E-01  6.27399551E+00
  13   13   13     S    16  --   2.24987471E+02  1.85693955E+01  1.55663466E+00  6.64434469E+00
  14   14   14     S    16  --   2.69419865E+02  1.67546117E+01  2.97055220E-01  6.85289512E+00
  15   15   15     S    16  --   1.94843703E+02  1.62128554E+01  4.26613335E-01  6.34344384E+00
  16   16   16     S    16  --   1.81493666E+02  1.60945408E+01  1.36326467E-01  6.38475366E+00
  17   17   17     S    16  --   2.32638614E+02  1.61680254E+01 -6.99108475E+00  6.62543227E+00
  18   18   18     S    16  --   2.08362199E+02  1.61957976E+01 -1.57547634E-01  6.78264407E+00
  19   19   19     S    16  --   1.74108952E+02  1.61156669E+01 -1.61293860E-01  6.35116954E+00
  20   20   20     S    16  --   1.85723116E+02  1.58158722E+01  1.57416790E-02  6.33330048E+00
  21   21   21     S    16  --   1.90393754E+02  1.56776009E+01  9.79000975E-02  6.34754136E+00
  22   22   22     S    16  --   1.76133140E+02  1.64767414E+01 -3.47102834E-01  6.69808220E+00
  23   23   23     S    16  --   1.84030995E+02  1.65939826E+01  4.15466788E-01  6.37411919E+00
  24   24   24     S    16  --   1.93592473E+02  1.60691949E+01 -4.82323995E+00  6.66072333E+00
  25   25   25     S    16  --   2.51325854E+02  1.61892383E+01 -1.08706763E-01  6.83878168E+00
  26   26   26     S    16  --   2.47121076E+02  1.81875646E+01 -1.99913334E-01  6.84975763E+00
  27   27   27     S    16  --   1.77600495E+02  1.78116042E+01 -3.26565186E-01  6.39946175E+00
  28   28   28     S    16  --   1.87013415E+02  1.61291066E+01  5.18246919E-01  6.33528698E+00
  29   29   29     S    16  --   2.05519961E+02  1.64738290E+01  7.06140187E-01  6.77446112E+00
  30   30   30     S    16  --   2.04134504E+02  1.62113899E+01 -9.27103040E-01  6.73407769E+00
  31   31   31     S    16  --   1.67394533E+02  1.56307449E+01  3.41504026E-01  6.32254377E+00
  32   32   32     S    16  --   2.02069980E+02  1.60141236E+01  2.57103392E+00  6.37463499E+00
  33   33   33     S    16  --   1.80471694E+02  1.57275298E+01  1.27554135E-01  6.37287956E+00
  34   34   34     S    16  --   1.72067328E+02  1.62164695E+01  6.06520044E-02  6.36082460E+00
  35   35   35     S    16  --   2.02305971E+02  1.57708100E+01  3.29285597E-01  6.33280777E+00
  36   36   36     S    16  --   1.72054601E+02  1.56921886E+01 -1.42561833E-01  6.31679610E+00
  37   37   37     K    19  --   1.36664683E+02  1.75654998E+01  7.31191162E-02  8.18362458E+00
  38   38   38     K    19  --   1.55491830E+02  1.79760972E+01  4.42910131E-01  8.14314923E+00
  39   39   39     K    19  --   1.59733225E+02  1.82292254E+01 -4.42668513E-01  8.14470454E+00
  40   40   40     K    19  --   1.48134346E+02  1.70976126E+01 -2.76746133E-01  8.15574045E+00
  41   41   41     As   33  --   1.47426852E+02  3.06581891E+01 -1.37315716E-01  1.42286677E+01
  42   42   42     As   33  --   1.36832114E+02  3.07994045E+01 -1.66216284E-01  1.41546757E+01
  43   43   43     As   33  --   1.26525745E+02  3.09187444E+01  3.24490269E-02  1.42131644E+01
  44   44   44     As   33  --   1.47620341E+02  3.29043104E+01 -3.20209342E-01  1.42175418E+01
  45   45   45     As   33  --   1.41573716E+02  3.05847242E+01 -4.59340344E-02  1.42016752E+01
  46   46   46     As   33  --   1.64105439E+02  3.06952556E+01  3.39394556E-01  1.41924834E+01
  47   47   47     As   33  --   1.28448367E+02  3.11091574E+01 -6.73906375E-02  1.41937266E+01
  48   48   48     As   33  --   1.40010259E+02  3.12433280E+01 -6.23698634E-01  1.41995144E+01
  49   49   49     As   33  --   1.63323910E+02  3.07401825E+01 -3.66757043E-01  1.42438598E+01
  50   50   50     As   33  --   1.32663426E+02  3.27743115E+01 -5.88607286E-03  1.41831177E+01
  51   51   51     As   33  --   1.33640673E+02  3.23266255E+01 -3.59453509E-01  1.41805915E+01
  52   52   52     As   33  --   1.61486977E+02  3.10855907E+01 -2.51834850E-01  1.42727638E+01
  53   53   53     Rb   37  --   2.17071204E+02  3.53881018E+01  3.91952783E-02  8.12944108E+00
  54   54   54     Rb   37  --   1.88908531E+02  3.48882184E+01  6.92168833E-01  8.15743822E+00
  55   55   55     Rb   37  --   1.89072130E+02  3.49414533E+01 -3.61058991E-01  8.16804951E+00
  56   56   56     Rb   37  --   1.87749898E+02  3.47638536E+01  4.19590369E-02  8.17144884E+00
  57   57   57     Ag   47  --   1.72191490E+02  4.52255191E+01  1.20321671E+00  1.86840445E+01
  58   58   58     Ag   47  --   1.55198219E+02  4.59783714E+01 -3.84157337E-01  1.85927027E+01
  59   59   59     Hg   80  --   1.59318579E+02  8.21715936E+01  1.83775097E-01  1.94203821E+01
  60   60   60     Hg   80  --   1.76578678E+02  9.83906262E+01  9.85121102E+00  1.94778203E+01
------------------------------------------------------------------------------------------------
  Sum                            1.08454262E+04  1.45022695E+03 -2.18705054E-11  5.45999995E+02
```

critic2 took 14.5 s, reading the grids included, with 16 threads (AMD EPYC).

Then they were found with those settings in the hybrid HSE06.

```
       N       E                     dE             d eps       ncg     rms          rms(c)
DAV:   1    -0.305137263586E+03   -0.30514E+03   -0.19659E+01  1584   0.163E+01    0.839E+00
DAV:   2    -0.305304355997E+03   -0.16709E+00   -0.13148E+00  1864   0.329E+00    0.921E+00
DAV:   3    -0.305274401018E+03    0.29955E-01   -0.10884E-01  2080   0.134E+00    0.725E+00
DAV:   4    -0.305253992077E+03    0.20409E-01   -0.42293E-02  1832   0.777E-01    0.591E+00
DAV:   5    -0.305245265307E+03    0.87268E-02   -0.97070E-03  1280   0.419E-01    0.438E+00
DAV:   6    -0.305240468186E+03    0.47971E-02   -0.46132E-03  1056   0.239E-01    0.332E+00
DAV:   7    -0.305237687751E+03    0.27804E-02   -0.15266E-03   808   0.180E-01    0.246E+00
DAV:   8    -0.305236151880E+03    0.15359E-02   -0.10713E-03   736   0.171E-01    0.183E+00
DAV:   9    -0.305235332482E+03    0.81940E-03   -0.96047E-04   736   0.158E-01    0.136E+00
DAV:  10    -0.305234916095E+03    0.41639E-03   -0.73501E-04   712   0.136E-01    0.101E+00
DAV:  11    -0.305234709817E+03    0.20628E-03   -0.57789E-04   688   0.123E-01    0.742E-01
DAV:  12    -0.305234615607E+03    0.94211E-04   -0.41771E-04   688   0.102E-01    0.544E-01
DAV:  13    -0.305234576300E+03    0.39307E-04   -0.30947E-04   688   0.892E-02    0.397E-01
DAV:  14    -0.305234563902E+03    0.12398E-04   -0.21666E-04   688   0.740E-02
   1 F= -.30523456E+03 E0= -.30523456E+03  d E =-.793376E-49
```

```
* Integrated atomic properties
# Integrable properties 1 to 4
# Id   cp   ncp   Name  Z   mult     Volume            Pop             Lap          electrons
  1    1    1      S    16  --   2.04467972E+02  1.65759570E+01  2.25440966E-01  6.76910152E+00
  2    2    2      S    16  --   2.34416707E+02  1.85806679E+01 -1.56545034E-01  6.74505348E+00
  3    3    3      S    16  --   1.78829378E+02  1.63500813E+01  6.18944295E-01  6.37970490E+00
  4    4    4      S    16  --   1.82274882E+02  1.57344458E+01  2.76008759E-01  6.41514604E+00
  5    5    5      S    16  --   2.12267366E+02  1.66977623E+01  6.28585988E-03  6.75543278E+00
  6    6    6      S    16  --   1.96623078E+02  1.74969498E+01 -1.90482364E+00  6.70653809E+00
  7    7    7      S    16  --   1.82010822E+02  1.68240779E+01 -1.81417902E-01  6.38383637E+00
  8    8    8      S    16  --   1.50465988E+02  1.67401745E+01  6.62697180E-02  6.31802958E+00
  9    9    9      S    16  --   1.99288776E+02  1.64885925E+01 -5.87307533E-01  6.35191806E+00
  10   10   10     S    16  --   1.81245642E+02  1.56941871E+01 -7.23421647E-01  6.33831229E+00
  11   11   11     S    16  --   1.94256156E+02  1.58482409E+01  3.74475109E-01  6.37627159E+00
  12   12   12     S    16  --   1.77347257E+02  1.60883116E+01 -2.94324844E-01  6.28645814E+00
  13   13   13     S    16  --   2.25682730E+02  1.85866691E+01  1.41857697E+00  6.66191453E+00
  14   14   14     S    16  --   2.69891454E+02  1.67676877E+01  3.13971597E-01  6.86571749E+00
  15   15   15     S    16  --   1.94911786E+02  1.62246205E+01  4.06592180E-01  6.35568222E+00
  16   16   16     S    16  --   1.81672036E+02  1.61084796E+01  1.04600015E-01  6.39899442E+00
  17   17   17     S    16  --   2.33139566E+02  1.61865751E+01 -6.95539375E+00  6.64395010E+00
  18   18   18     S    16  --   2.08956556E+02  1.62165404E+01 -4.66958501E-01  6.80338397E+00
  19   19   19     S    16  --   1.74447330E+02  1.61310539E+01 -1.77364648E-01  6.36665584E+00
  20   20   20     S    16  --   1.85766911E+02  1.58290819E+01 -1.03282366E-02  6.34647757E+00
  21   21   21     S    16  --   1.90493210E+02  1.56905734E+01  1.07552460E-01  6.36067129E+00
  22   22   22     S    16  --   1.77030838E+02  1.65050537E+01 -3.95112787E-01  6.72624209E+00
  23   23   23     S    16  --   1.84278055E+02  1.66076817E+01  3.70815221E-01  6.38821481E+00
  24   24   24     S    16  --   1.94116669E+02  1.60901279E+01 -4.90133799E+00  6.68142194E+00
  25   25   25     S    16  --   2.51876105E+02  1.62009571E+01 -9.02029003E-02  6.85056793E+00
  26   26   26     S    16  --   2.47539270E+02  1.82026724E+01 -2.55834387E-01  6.86460846E+00
  27   27   27     S    16  --   1.77904949E+02  1.78283838E+01 -1.59952419E-01  6.41640100E+00
  28   28   28     S    16  --   1.87057080E+02  1.61408445E+01  5.25133761E-01  6.34742436E+00
  29   29   29     S    16  --   2.05754942E+02  1.64850386E+01  7.20272765E-01  6.78520532E+00
  30   30   30     S    16  --   2.04539778E+02  1.62295173E+01 -8.61664898E-01  6.75227154E+00
  31   31   31     S    16  --   1.67784677E+02  1.56498029E+01  3.96425186E-01  6.34141824E+00
  32   32   32     S    16  --   2.02337927E+02  1.60277521E+01  2.39049813E+00  6.38820184E+00
  33   33   33     S    16  --   1.80690767E+02  1.57419805E+01  1.27450341E-01  6.38765011E+00
  34   34   34     S    16  --   1.72282555E+02  1.62293134E+01  4.72884525E-02  6.37366273E+00
  35   35   35     S    16  --   2.02316252E+02  1.57812892E+01  3.02690581E-01  6.34338386E+00
  36   36   36     S    16  --   1.72169999E+02  1.57058696E+01 -1.29549460E-01  6.33020229E+00
  37   37   37     K    19  --   1.36879776E+02  1.75665315E+01  8.67369733E-02  8.18470710E+00
  38   38   38     K    19  --   1.55958119E+02  1.79768614E+01  3.71443551E-01  8.14428387E+00
  39   39   39     K    19  --   1.60196608E+02  1.82303251E+01 -4.32828883E-01  8.14570085E+00
  40   40   40     K    19  --   1.48518207E+02  1.70983567E+01 -2.67748732E-01  8.15657751E+00
  41   41   41     As   33  --   1.46616588E+02  3.06186413E+01 -1.65810603E-01  1.41891459E+01
  42   42   42     As   33  --   1.36257171E+02  3.07563850E+01 -1.67907379E-01  1.41112962E+01
  43   43   43     As   33  --   1.25783503E+02  3.08759073E+01  4.84636573E-02  1.41702348E+01
  44   44   44     As   33  --   1.46774619E+02  3.28604721E+01 -4.71166316E-01  1.41736135E+01
  45   45   45     As   33  --   1.40876055E+02  3.05457066E+01 -6.30218054E-02  1.41625799E+01
  46   46   46     As   33  --   1.63388099E+02  3.06534893E+01  2.45731697E-01  1.41504448E+01
  47   47   47     As   33  --   1.27652528E+02  3.10692533E+01 -7.05059828E-02  1.41535665E+01
  48   48   48     As   33  --   1.39320449E+02  3.12045700E+01 -5.52500882E-01  1.41606284E+01
  49   49   49     As   33  --   1.62453983E+02  3.06993625E+01 -3.09335543E-01  1.42031127E+01
  50   50   50     As   33  --   1.31977845E+02  3.27349380E+01 -1.10344256E-01  1.41431522E+01
  51   51   51     As   33  --   1.33083747E+02  3.22896448E+01 -3.31280007E-01  1.41432452E+01
  52   52   52     As   33  --   1.60562707E+02  3.10481049E+01 -3.39245166E-01  1.42349587E+01
  53   53   53     Rb   37  --   2.17745281E+02  3.53891711E+01  7.76903619E-02  8.13056603E+00
  54   54   54     Rb   37  --   1.89214302E+02  3.48897792E+01  6.14354237E-01  8.15897643E+00
  55   55   55     Rb   37  --   1.89371763E+02  3.49430460E+01 -3.68797772E-01  8.16955248E+00
  56   56   56     Rb   37  --   1.87922079E+02  3.47664376E+01  3.98750341E-02  8.17354831E+00
  57   57   57     Ag   47  --   1.71085333E+02  4.52302894E+01  1.26417118E+00  1.86872622E+01
  58   58   58     Ag   47  --   1.54621343E+02  4.59949572E+01 -3.43154461E-01  1.86059112E+01
  59   59   59     Hg   80  --   1.58042506E+02  8.21416412E+01  5.07810847E-01  1.93904791E+01
  60   60   60     Hg   80  --   1.74988091E+02  9.83631800E+01  1.01896185E+01  1.94503243E+01
------------------------------------------------------------------------------------------------
  Sum                            1.08454262E+04  1.45023407E+03 -2.03126405E-11  5.45999995E+02
```

The error bar is the root of the sum of the squares of the two changes in each element's mean. It covers the settings and the choice between these two functionals, and not the choice of how to divide space.

| Element | First run (e) | Lighter settings (e) | HSE06 (e) | ± |
| --- | --- | --- | --- | --- |
| Rb | +0.841 | +0.843 | +0.842 | 0.003 |
| K | +0.841 | +0.843 | +0.842 | 0.003 |
| Ag | +0.359 | +0.362 | +0.353 | 0.009 |
| Hg | +0.548 | +0.551 | +0.580 | 0.029 |
| As | +0.789 | +0.793 | +0.834 | 0.041 |
| S | -0.500 | -0.502 | -0.517 | 0.015 |

Hirshfeld's rule divides space otherwise. It shares the density at each point among the atoms in proportion to their free, neutral densities, and usually gives smaller charges. Here it was applied to the smooth valence density of the first run.

```
* Integrated atomic properties
# Integrable properties 1 to 4
# Id   cp   ncp   Name  Z   mult     Volume            Pop             Lap          electrons
  1    1    1      S    16  --   1.61225547E+02  1.62987348E+01 -4.20501109E-01  6.23949844E+00
  2    2    2      S    16  --   1.81670565E+02  1.63492360E+01 -4.31920617E-01  6.26211444E+00
  3    3    3      S    16  --   1.54921898E+02  1.59816905E+01 -4.56342111E-01  6.05998201E+00
  4    4    4      S    16  --   1.56434013E+02  1.56886263E+01 -4.79486292E-01  6.07959869E+00
  5    5    5      S    16  --   1.66960275E+02  1.60508947E+01 -4.26351969E-01  6.26652648E+00
  6    6    6      S    16  --   1.60159739E+02  1.60478128E+01 -2.67895624E-01  6.24575616E+00
  7    7    7      S    16  --   1.57683422E+02  1.57061775E+01 -4.21043007E-01  6.07459095E+00
  8    8    8      S    16  --   1.35552068E+02  1.59550155E+01 -3.58223008E-01  6.04912647E+00
  9    9    9      S    16  --   1.67309172E+02  1.57593703E+01 -4.40793991E-01  6.05748946E+00
  10   10   10     S    16  --   1.60514363E+02  1.60286159E+01 -3.85217225E-01  6.05814077E+00
  11   11   11     S    16  --   1.64952052E+02  1.66843115E+01 -4.68120390E-01  6.06950714E+00
  12   12   12     S    16  --   1.59416842E+02  1.64989863E+01 -3.19113834E-01  6.04670404E+00
  13   13   13     S    16  --   1.79398252E+02  1.63494643E+01 -3.87596809E-01  6.20778828E+00
  14   14   14     S    16  --   1.97824693E+02  1.64328016E+01 -7.21449860E-01  6.30289606E+00
  15   15   15     S    16  --   1.67131600E+02  1.56597999E+01 -4.13342019E-01  6.05978290E+00
  16   16   16     S    16  --   1.55507096E+02  1.58775380E+01 -4.72344562E-01  6.06348782E+00
  17   17   17     S    16  --   1.81607371E+02  1.79929796E+01 -3.25050558E-01  6.19647085E+00
  18   18   18     S    16  --   1.65366275E+02  1.58794558E+01 -5.15879962E-01  6.29424951E+00
  19   19   19     S    16  --   1.54464952E+02  1.59173230E+01 -3.73956248E-01  6.08260557E+00
  20   20   20     S    16  --   1.63916872E+02  1.59580250E+01 -3.68294684E-01  6.07191073E+00
  21   21   21     S    16  --   1.62904508E+02  1.59619105E+01 -4.78140386E-01  6.06103448E+00
  22   22   22     S    16  --   1.46695187E+02  1.64269254E+01 -4.05737168E-01  6.23904145E+00
  23   23   23     S    16  --   1.57160309E+02  1.57754355E+01 -4.71929855E-01  6.07178049E+00
  24   24   24     S    16  --   1.59299586E+02  1.57278629E+01 -3.04324128E-01  6.22491764E+00
  25   25   25     S    16  --   1.85133228E+02  1.60268255E+01 -7.32715845E-01  6.28652095E+00
  26   26   26     S    16  --   1.83458721E+02  1.65413460E+01 -7.38424065E-01  6.28540862E+00
  27   27   27     S    16  --   1.53508430E+02  1.59391824E+01 -4.93965145E-01  6.07673527E+00
  28   28   28     S    16  --   1.61733949E+02  1.55926086E+01 -4.06688526E-01  6.05949608E+00
  29   29   29     S    16  --   1.62738853E+02  1.60023208E+01 -4.15933208E-01  6.28082778E+00
  30   30   30     S    16  --   1.63917410E+02  1.58207413E+01 -4.89385299E-01  6.25036649E+00
  31   31   31     S    16  --   1.50287288E+02  1.65521269E+01 -3.65471348E-01  6.07103224E+00
  32   32   32     S    16  --   1.68795059E+02  1.70438569E+01 -4.65587524E-01  6.07712283E+00
  33   33   33     S    16  --   1.55228230E+02  1.57097761E+01 -4.84998301E-01  6.06653591E+00
  34   34   34     S    16  --   1.52438490E+02  1.59710054E+01 -4.13686882E-01  6.07038411E+00
  35   35   35     S    16  --   1.70624095E+02  1.60044336E+01 -4.51176499E-01  6.05290989E+00
  36   36   36     S    16  --   1.52757307E+02  1.55919971E+01 -3.99179688E-01  6.05734135E+00
  37   37   37     K    19  --   2.18727177E+02  1.84373560E+01  1.36462702E+00  8.86998798E+00
  38   38   38     K    19  --   2.58451448E+02  1.85937146E+01  1.49098509E+00  8.84088807E+00
  39   39   39     K    19  --   2.67884690E+02  1.87227075E+01  1.40200666E+00  8.81689718E+00
  40   40   40     K    19  --   2.47465480E+02  1.84299938E+01  1.44000957E+00  8.84755035E+00
  41   41   41     As   33  --   1.78253430E+02  3.13445851E+01  4.82610214E-01  1.47844986E+01
  42   42   42     As   33  --   1.67036888E+02  3.33193058E+01  6.50326629E-01  1.47691926E+01
  43   43   43     As   33  --   1.56501399E+02  3.35618183E+01  6.17120807E-01  1.47870942E+01
  44   44   44     As   33  --   1.74768251E+02  3.14839585E+01  4.61775195E-01  1.47477103E+01
  45   45   45     As   33  --   1.73004328E+02  3.28230643E+01  4.83152261E-01  1.47745128E+01
  46   46   46     As   33  --   1.95282591E+02  3.12853821E+01  5.67910848E-01  1.47759810E+01
  47   47   47     As   33  --   1.62944841E+02  3.18233929E+01  6.75704390E-01  1.47901475E+01
  48   48   48     As   33  --   1.71517819E+02  3.20209310E+01  5.36212151E-01  1.47743768E+01
  49   49   49     As   33  --   1.89638985E+02  3.24056567E+01  3.57815393E-01  1.47595207E+01
  50   50   50     As   33  --   1.64299002E+02  3.19879626E+01  5.84029449E-01  1.47782530E+01
  51   51   51     As   33  --   1.65827259E+02  3.72572532E+01  5.74725179E-01  1.47722196E+01
  52   52   52     As   33  --   1.88315376E+02  3.35332030E+01  3.29761986E-01  1.47618306E+01
  53   53   53     Rb   37  --   3.42304215E+02  3.51851379E+01  1.46978611E+00  8.79502618E+00
  54   54   54     Rb   37  --   2.81276413E+02  3.57022311E+01  1.51091060E+00  8.85029283E+00
  55   55   55     Rb   37  --   2.75370774E+02  3.54030498E+01  1.39058887E+00  8.82581572E+00
  56   56   56     Rb   37  --   2.78978537E+02  3.58612021E+01  1.38700683E+00  8.83631998E+00
  57   57   57     Ag   47  --   1.76736423E+02  4.52121674E+01 -5.74898747E-01  1.88255447E+01
  58   58   58     Ag   47  --   1.73355774E+02  4.54593771E+01 -3.31468514E-01  1.88345727E+01
  59   59   59     Hg   80  --   1.72767511E+02  7.99461359E+01 -3.78854299E-01  1.96790338E+01
  60   60   60     Hg   80  --   1.86019841E+02  8.25113616E+01 -5.21575945E-01  1.96830495E+01
------------------------------------------------------------------------------------------------
  Sum                            1.08454262E+04  1.44211616E+03 -1.61952340E-10  5.45999999E+02
```

critic2 took 31.7 s, reading the grids included, with 16 threads (AMD EPYC).

| Element | Valence | Mean N | Hirshfeld charge (e) | Bader charge (e) |
| --- | --- | --- | --- | --- |
| Rb | 9 | 8.827 | +0.173 | +0.841 |
| K | 9 | 8.844 | +0.156 | +0.841 |
| Ag | 19 | 18.830 | +0.170 | +0.359 |
| Hg | 20 | 19.681 | +0.319 | +0.548 |
| As | 15 | 14.773 | +0.227 | +0.789 |
| S | 6 | 6.139 | -0.139 | -0.500 |

The nominal charges are oxidation states that were assumed with the composition, and not calculated, so they need not be this structure's. Against them the mean Bader charges are Rb +0.84 for +1 (84%), K +0.84 for +1 (84%), Ag +0.36 for +1 (36%), Hg +0.55 for +1 (55%), As +0.79 for +5 (16%) and S -0.50 for -2 (25%).

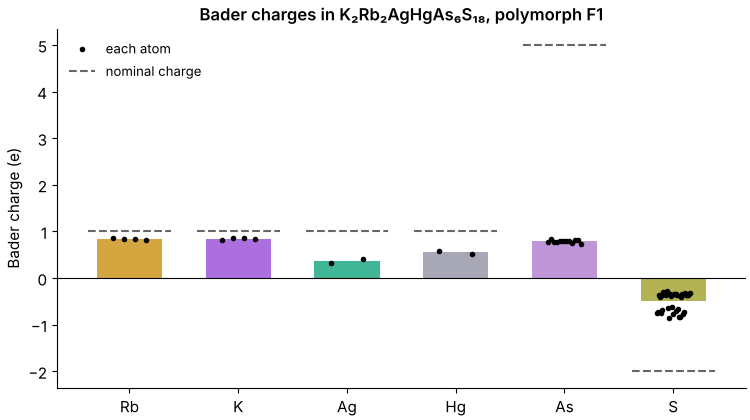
Ordering F1-16 (P1). The Bader charge of each atom (dots) and each element's mean (bars), with the assumed nominal charges (dashed).

Neighbours are pairs with no third atom in the sphere that they span, and within 1.2 times either atom's nearest distance, with each distance scaled by the two covalent radii. A contact with under a fifth of the density of the densest one between the same elements is left out, as is one whose line dips twice. Along each pair's straight line the density of all electrons was interpolated, and its least value found. That lies close to the bond critical point of an unbent bond. It is low where closed shells touch, and higher where electrons are shared. Its place divides the distance into two radii.

| Pair | Distance (Å) | In the cell | Least density (e/Å³) | First radius (Å) | Second radius (Å) |
| --- | --- | --- | --- | --- | --- |
| S31–S32 | 2.052 | 1 | 1.020 | 1.03 | 1.03 |
| S34–S36 | 2.057 | 1 | 1.014 | 1.03 | 1.03 |
| S4–S9 | 2.058 | 1 | 1.008 | 1.03 | 1.03 |
| S10–S12 | 2.059 | 1 | 1.012 | 1.03 | 1.03 |
| S15–S23 | 2.059 | 1 | 1.010 | 1.03 | 1.03 |
| S19–S20 | 2.060 | 1 | 1.006 | 1.03 | 1.03 |
| S27–S35 | 2.062 | 1 | 1.001 | 1.03 | 1.03 |
| S28–S33 | 2.063 | 1 | 1.000 | 1.03 | 1.03 |
| S11–S3 | 2.064 | 1 | 1.002 | 1.03 | 1.03 |
| S16–S21 | 2.068 | 1 | 0.993 | 1.05 | 1.01 |
| S7–S8 | 2.081 | 1 | 0.972 | 1.04 | 1.04 |
| As5–S14 | 2.148 | 1 | 0.869 | 0.99 | 1.16 |
| As1–S2 | 2.149 | 1 | 0.871 | 0.99 | 1.16 |
| As9–S26 | 2.150 | 1 | 0.862 | 0.99 | 1.16 |
| As12–S25 | 2.152 | 1 | 0.866 | 0.99 | 1.16 |
| As3–S5 | 2.180 | 1 | 0.825 | 1.00 | 1.18 |
| As2–S6 | 2.188 | 1 | 0.821 | 1.01 | 1.18 |
| As8–S13 | 2.193 | 1 | 0.817 | 1.05 | 1.14 |
| As6–S18 | 2.210 | 1 | 0.784 | 1.06 | 1.15 |
| As11–S29 | 2.212 | 1 | 0.795 | 1.06 | 1.15 |
| As4–S1 | 2.222 | 1 | 0.770 | 1.07 | 1.16 |
| As10–S30 | 2.222 | 1 | 0.774 | 1.07 | 1.16 |
| As7–S17 | 2.227 | 1 | 0.765 | 1.05 | 1.18 |
| As7–S12 | 2.284 | 1 | 0.717 | 1.07 | 1.21 |
| As11–S24 | 2.287 | 1 | 0.687 | 1.07 | 1.21 |
| As6–S22 | 2.288 | 1 | 0.680 | 1.08 | 1.21 |
| As7–S20 | 2.294 | 1 | 0.699 | 1.08 | 1.22 |
| As8–S15 | 2.295 | 1 | 0.693 | 1.08 | 1.22 |
| As10–S34 | 2.300 | 1 | 0.693 | 1.08 | 1.22 |
| As10–S7 | 2.304 | 1 | 0.687 | 1.08 | 1.22 |
| As8–S28 | 2.308 | 1 | 0.680 | 1.08 | 1.22 |
| As4–S16 | 2.310 | 1 | 0.678 | 1.09 | 1.22 |
| As2–S10 | 2.312 | 1 | 0.676 | 1.09 | 1.23 |
| As3–S8 | 2.312 | 1 | 0.670 | 1.09 | 1.23 |
| As4–S3 | 2.312 | 1 | 0.674 | 1.09 | 1.23 |
| As9–S23 | 2.322 | 1 | 0.656 | 1.09 | 1.23 |
| As1–S35 | 2.323 | 1 | 0.659 | 1.09 | 1.23 |
| As5–S11 | 2.326 | 1 | 0.654 | 1.09 | 1.23 |
| As3–S36 | 2.328 | 1 | 0.655 | 1.09 | 1.23 |
| As1–S9 | 2.330 | 1 | 0.649 | 1.10 | 1.23 |
| As12–S4 | 2.330 | 1 | 0.647 | 1.10 | 1.23 |
| As9–S33 | 2.335 | 1 | 0.644 | 1.10 | 1.24 |
| As2–S19 | 2.336 | 1 | 0.644 | 1.10 | 1.24 |
| As6–S31 | 2.338 | 1 | 0.641 | 1.10 | 1.24 |
| As12–S27 | 2.339 | 1 | 0.638 | 1.10 | 1.24 |
| As11–S32 | 2.346 | 1 | 0.630 | 1.10 | 1.24 |
| As5–S21 | 2.352 | 1 | 0.624 | 1.11 | 1.25 |
| Ag1–S1 | 2.377 | 1 | 0.544 | 1.16 | 1.21 |
| Ag1–S6 | 2.378 | 1 | 0.554 | 1.17 | 1.21 |
| Ag2–S29 | 2.458 | 1 | 0.463 | 1.20 | 1.25 |
| Ag2–S5 | 2.528 | 1 | 0.407 | 1.24 | 1.29 |
| Ag2–S2 | 2.583 | 1 | 0.365 | 1.27 | 1.32 |
| Hg2–S24 | 2.371 | 1 | 0.653 | 1.21 | 1.16 |
| Hg2–S17 | 2.409 | 1 | 0.611 | 1.23 | 1.18 |
| Hg1–S13 | 2.537 | 1 | 0.469 | 1.27 | 1.27 |
| Hg1–S30 | 2.591 | 1 | 0.422 | 1.30 | 1.30 |
| Hg1–S22 | 2.639 | 1 | 0.378 | 1.32 | 1.32 |
| Hg1–S18 | 2.703 | 1 | 0.334 | 1.35 | 1.35 |
| Hg2–S22 | 2.712 | 1 | 0.337 | 1.36 | 1.36 |
| Ag1–As3 | 3.082 | 1 | 0.157 | 1.48 | 1.60 |
| K2–S18 | 3.070 | 1 | 0.103 | 1.41 | 1.66 |
| K1–S6 | 3.071 | 1 | 0.096 | 1.44 | 1.63 |
| K4–S29 | 3.106 | 1 | 0.102 | 1.43 | 1.68 |
| K4–S24 | 3.127 | 1 | 0.090 | 1.44 | 1.69 |
| K1–S1 | 3.138 | 1 | 0.091 | 1.44 | 1.69 |
| K1–S16 | 3.194 | 1 | 0.084 | 1.47 | 1.72 |
| K1–S27 | 3.228 | 1 | 0.080 | 1.48 | 1.74 |
| K4–S5 | 3.228 | 1 | 0.082 | 1.48 | 1.74 |
| K1–S4 | 3.252 | 1 | 0.076 | 1.50 | 1.76 |
| K1–S25 | 3.263 | 1 | 0.076 | 1.50 | 1.76 |
| K3–S26 | 3.274 | 1 | 0.076 | 1.51 | 1.77 |
| K2–S1 | 3.279 | 1 | 0.073 | 1.51 | 1.77 |
| K4–S26 | 3.280 | 1 | 0.063 | 1.54 | 1.74 |
| K3–S11 | 3.283 | 1 | 0.068 | 1.51 | 1.77 |
| K3–S17 | 3.296 | 1 | 0.056 | 1.55 | 1.75 |
| K1–S3 | 3.373 | 1 | 0.056 | 1.55 | 1.82 |
| K2–S16 | 3.433 | 1 | 0.048 | 1.58 | 1.85 |
| K3–S33 | 3.450 | 1 | 0.050 | 1.59 | 1.86 |
| K4–S9 | 3.462 | 1 | 0.043 | 1.59 | 1.87 |
| K3–S14 | 3.474 | 1 | 0.052 | 1.56 | 1.91 |
| K3–S23 | 3.518 | 1 | 0.044 | 1.62 | 1.90 |
| K2–S13 | 3.528 | 1 | 0.044 | 1.59 | 1.94 |
| K2–S3 | 3.555 | 1 | 0.039 | 1.64 | 1.92 |
| K4–S36 | 3.562 | 1 | 0.035 | 1.64 | 1.92 |
| K2–S28 | 3.587 | 1 | 0.035 | 1.65 | 1.94 |
| K2–S10 | 3.607 | 1 | 0.032 | 1.66 | 1.95 |
| K2–S19 | 3.617 | 1 | 0.032 | 1.66 | 1.95 |
| K4–S35 | 3.658 | 1 | 0.030 | 1.68 | 1.98 |
| K3–S21 | 3.769 | 1 | 0.024 | 1.73 | 2.04 |
| K3–S14 | 3.868 | 1 | 0.025 | 1.74 | 2.13 |
| Rb4–S24 | 3.244 | 1 | 0.101 | 1.56 | 1.69 |
| Rb3–S30 | 3.280 | 1 | 0.088 | 1.57 | 1.71 |
| Rb2–S18 | 3.317 | 1 | 0.088 | 1.59 | 1.72 |
| Rb4–S23 | 3.338 | 1 | 0.073 | 1.64 | 1.70 |
| Rb4–S29 | 3.354 | 1 | 0.081 | 1.61 | 1.74 |
| Rb2–S25 | 3.374 | 1 | 0.072 | 1.62 | 1.75 |
| Rb3–S4 | 3.374 | 1 | 0.068 | 1.65 | 1.72 |
| Rb2–S22 | 3.390 | 1 | 0.072 | 1.63 | 1.76 |
| Rb2–S34 | 3.391 | 1 | 0.069 | 1.63 | 1.76 |
| Rb3–S7 | 3.401 | 1 | 0.069 | 1.63 | 1.77 |
| Rb1–S5 | 3.418 | 1 | 0.062 | 1.67 | 1.74 |
| Rb4–S26 | 3.439 | 1 | 0.070 | 1.65 | 1.79 |
| Rb1–S20 | 3.455 | 1 | 0.059 | 1.66 | 1.80 |
| Rb4–S14 | 3.460 | 1 | 0.067 | 1.66 | 1.80 |
| Rb3–S1 | 3.463 | 1 | 0.068 | 1.66 | 1.80 |
| Rb4–S32 | 3.474 | 1 | 0.049 | 1.70 | 1.77 |
| Rb3–S25 | 3.485 | 1 | 0.064 | 1.67 | 1.81 |
| Rb2–S15 | 3.538 | 1 | 0.050 | 1.70 | 1.84 |
| Rb2–S30 | 3.568 | 1 | 0.054 | 1.71 | 1.86 |
| Rb2–S7 | 3.570 | 1 | 0.047 | 1.71 | 1.86 |
| Rb3–S27 | 3.574 | 1 | 0.044 | 1.75 | 1.82 |
| Rb1–S14 | 3.576 | 1 | 0.054 | 1.68 | 1.90 |
| Rb3–S34 | 3.617 | 1 | 0.044 | 1.74 | 1.88 |
| Rb2–S30 | 3.634 | 1 | 0.049 | 1.71 | 1.93 |
| Rb4–S33 | 3.634 | 1 | 0.038 | 1.78 | 1.85 |
| Rb1–S2 | 3.672 | 1 | 0.044 | 1.73 | 1.95 |
| Rb1–S11 | 3.710 | 1 | 0.037 | 1.78 | 1.93 |
| Rb1–S21 | 3.711 | 1 | 0.037 | 1.78 | 1.93 |
| Rb1–S35 | 3.783 | 1 | 0.032 | 1.82 | 1.97 |
| Rb3–S25 | 3.787 | 1 | 0.037 | 1.78 | 2.01 |
| Rb1–S2 | 3.817 | 1 | 0.034 | 1.79 | 2.02 |
| Rb4–S26 | 3.834 | 1 | 0.034 | 1.80 | 2.03 |
| Rb2–S28 | 3.857 | 1 | 0.026 | 1.85 | 2.01 |
| Rb2–S31 | 3.898 | 1 | 0.027 | 1.87 | 2.03 |
| Rb1–S17 | 4.064 | 1 | 0.021 | 1.91 | 2.15 |
| Rb4–As12 | 3.618 | 1 | 0.053 | 1.70 | 1.92 |
| Rb3–As9 | 3.779 | 1 | 0.040 | 1.78 | 2.00 |
| Rb4–As11 | 3.862 | 1 | 0.046 | 1.78 | 2.09 |
| K1–Ag1 | 3.489 | 1 | 0.051 | 1.60 | 1.88 |
| K4–Ag2 | 3.579 | 1 | 0.040 | 1.65 | 1.93 |
| K2–Ag1 | 3.865 | 1 | 0.030 | 1.74 | 2.13 |
| Rb3–Ag1 | 3.703 | 1 | 0.040 | 1.78 | 1.93 |
| K1–As4 | 3.671 | 1 | 0.040 | 1.65 | 2.02 |
| K1–As12 | 3.764 | 1 | 0.044 | 1.66 | 2.11 |
| K1–As1 | 3.774 | 1 | 0.031 | 1.70 | 2.08 |
| K3–As5 | 4.027 | 1 | 0.026 | 1.77 | 2.26 |
| K3–Hg2 | 3.756 | 1 | 0.033 | 1.69 | 2.07 |
| Rb2–Hg1 | 4.235 | 1 | 0.025 | 1.95 | 2.29 |
| K1–Rb3 | 4.412 | 1 | 0.014 | 2.16 | 2.25 |
| K3–Rb4 | 4.561 | 1 | 0.011 | 2.19 | 2.37 |

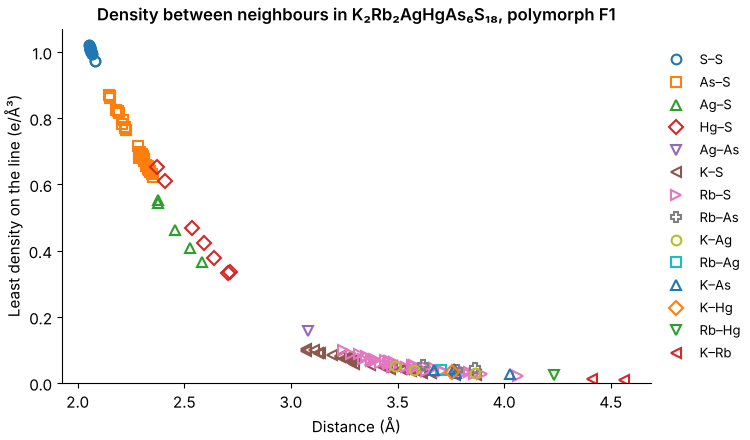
Ordering F1-16 (P1). The least electron density on the straight line between each pair of neighbours, against their distance.

This is the density in e/Å³ along the densest contact of each pair of elements, against the share of the way from the first atom to the second.

| Share | S–S, 2.05 Å | As–S, 2.15 Å | Ag–S, 2.38 Å | Hg–S, 2.37 Å | Ag–As, 3.08 Å | K–S, 3.07 Å | Rb–S, 3.24 Å | Rb–As, 3.62 Å | K–Ag, 3.49 Å | Rb–Ag, 3.70 Å | K–As, 3.76 Å | K–Hg, 3.76 Å | Rb–Hg, 4.24 Å | K–Rb, 4.41 Å |
| --- | --- | --- | --- | --- | --- | --- | --- | --- | --- | --- | --- | --- | --- | --- |
| 0.15 | 15.2 | 39.8 | 20 | 38.1 | 13.2 | 4.18 | 5.39 | 3.73 | 3.6 | 3.49 | 3.18 | 3.21 | 2.53 | 2.24 |
| 0.20 | 3.9 | 12.8 | 12.5 | 15.4 | 5.75 | 2.68 | 2.41 | 1.87 | 1.92 | 1.75 | 1.48 | 1.5 | 1.17 | 0.786 |
| 0.25 | 1.71 | 4.27 | 6.43 | 7.54 | 2.2 | 1.38 | 1.34 | 0.934 | 0.829 | 0.847 | 0.575 | 0.588 | 0.472 | 0.245 |
| 0.30 | 1.33 | 1.85 | 3 | 3.59 | 0.892 | 0.64 | 0.684 | 0.424 | 0.336 | 0.371 | 0.214 | 0.218 | 0.177 | 0.0786 |
| 0.35 | 1.2 | 1.16 | 1.47 | 1.8 | 0.411 | 0.293 | 0.333 | 0.187 | 0.14 | 0.159 | 0.0883 | 0.0848 | 0.0688 | 0.0307 |
| 0.40 | 1.1 | 0.942 | 0.831 | 1.05 | 0.229 | 0.15 | 0.171 | 0.0892 | 0.0696 | 0.0734 | 0.0499 | 0.0412 | 0.0334 | 0.0177 |
| 0.45 | 1.04 | 0.873 | 0.599 | 0.746 | 0.166 | 0.105 | 0.109 | 0.0562 | 0.0512 | 0.044 | 0.0445 | 0.0326 | 0.0251 | 0.0143 |
| 0.50 | 1.02 | 0.879 | 0.556 | 0.655 | 0.161 | 0.114 | 0.104 | 0.0571 | 0.057 | 0.0408 | 0.054 | 0.0409 | 0.0277 | 0.0138 |
| 0.55 | 1.04 | 0.924 | 0.618 | 0.684 | 0.199 | 0.163 | 0.141 | 0.0826 | 0.0807 | 0.0541 | 0.0748 | 0.0647 | 0.0384 | 0.0157 |
| 0.60 | 1.1 | 1.01 | 0.753 | 0.791 | 0.281 | 0.258 | 0.223 | 0.137 | 0.132 | 0.0887 | 0.111 | 0.115 | 0.0609 | 0.0238 |
| 0.65 | 1.2 | 1.13 | 0.941 | 0.951 | 0.423 | 0.419 | 0.369 | 0.236 | 0.239 | 0.167 | 0.17 | 0.218 | 0.111 | 0.0515 |
| 0.70 | 1.32 | 1.27 | 1.16 | 1.14 | 0.641 | 0.668 | 0.61 | 0.406 | 0.498 | 0.356 | 0.27 | 0.454 | 0.231 | 0.138 |
| 0.75 | 1.71 | 1.55 | 1.4 | 1.37 | 1.04 | 0.996 | 0.95 | 0.681 | 1.23 | 0.902 | 0.445 | 1.07 | 0.571 | 0.386 |
| 0.80 | 3.89 | 3.14 | 2.15 | 2.14 | 2.28 | 1.34 | 1.33 | 1.26 | 3.46 | 2.66 | 0.877 | 2.96 | 1.69 | 1.02 |
| 0.85 | 15.2 | 12.4 | 7.63 | 7.74 | 9.08 | 2.39 | 2.06 | 4.13 | 9.82 | 8.25 | 3.24 | 9.05 | 5.92 | 2.31 |

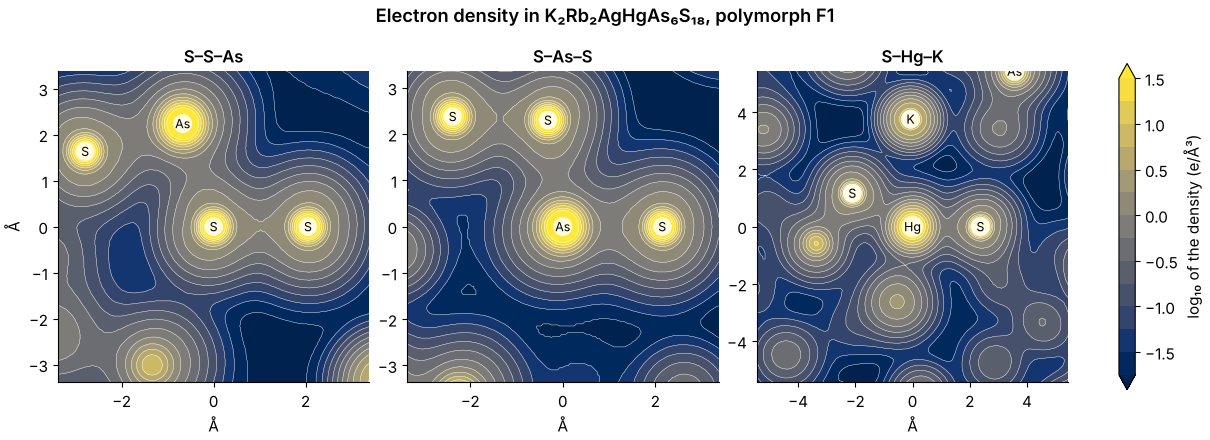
Ordering F1-16 (P1). The density of all electrons in planes through S–S–As, S–As–S and S–Hg–K, with contours a quarter of a decade apart. Atoms within 0.35 Å of a plane are labelled.

The electron localisation function, ELF, is near 1 where electrons pair, 0.5 in a uniform gas, and near 0 between closed shells. It was found from the smooth valence orbitals on a grid of 48×90×96 points, so it is only qualitative near a nucleus, and means nothing inside the cores. These are its values along the same lines.

| Share | S–S | As–S | Ag–S | Hg–S | Ag–As | K–S | Rb–S | Rb–As | K–Ag | Rb–Ag | K–As | K–Hg | Rb–Hg | K–Rb |
| --- | --- | --- | --- | --- | --- | --- | --- | --- | --- | --- | --- | --- | --- | --- |
| 0.25 | 0.56 | 0.56 | 0.59 | 0.56 | 0.50 | 0.86 | 0.89 | 0.88 | 0.83 | 0.87 | 0.77 | 0.80 | 0.81 | 0.60 |
| 0.30 | 0.70 | 0.66 | 0.48 | 0.46 | 0.34 | 0.77 | 0.83 | 0.79 | 0.64 | 0.76 | 0.41 | 0.56 | 0.55 | 0.16 |
| 0.35 | 0.78 | 0.72 | 0.32 | 0.36 | 0.21 | 0.43 | 0.61 | 0.51 | 0.24 | 0.46 | 0.07 | 0.14 | 0.14 | 0.02 |
| 0.40 | 0.81 | 0.75 | 0.20 | 0.28 | 0.13 | 0.10 | 0.21 | 0.12 | 0.04 | 0.10 | 0.02 | 0.02 | 0.02 | 0.01 |
| 0.45 | 0.82 | 0.76 | 0.20 | 0.27 | 0.11 | 0.04 | 0.06 | 0.03 | 0.02 | 0.02 | 0.02 | 0.01 | 0.01 | 0.01 |
| 0.50 | 0.82 | 0.78 | 0.35 | 0.40 | 0.20 | 0.11 | 0.08 | 0.07 | 0.06 | 0.03 | 0.04 | 0.06 | 0.02 | 0.01 |
| 0.55 | 0.82 | 0.79 | 0.59 | 0.61 | 0.49 | 0.47 | 0.35 | 0.41 | 0.14 | 0.08 | 0.07 | 0.19 | 0.05 | 0.01 |
| 0.60 | 0.81 | 0.80 | 0.79 | 0.76 | 0.77 | 0.79 | 0.75 | 0.84 | 0.20 | 0.14 | 0.13 | 0.30 | 0.10 | 0.02 |
| 0.65 | 0.77 | 0.77 | 0.85 | 0.83 | 0.85 | 0.88 | 0.88 | 0.91 | 0.24 | 0.20 | 0.23 | 0.35 | 0.17 | 0.11 |
| 0.70 | 0.70 | 0.70 | 0.85 | 0.82 | 0.88 | 0.91 | 0.92 | 0.91 | 0.29 | 0.26 | 0.33 | 0.38 | 0.25 | 0.50 |
| 0.75 | 0.55 | 0.56 | 0.80 | 0.76 | 0.87 | 0.91 | 0.93 | 0.90 | 0.41 | 0.37 | 0.43 | 0.43 | 0.34 | 0.79 |

| Pair | Mean ELF where the density is least |
| --- | --- |
| S–S | 0.82 |
| As–S | 0.74 |
| Ag–S | 0.26 |
| Hg–S | 0.33 |
| Ag–As | 0.14 |
| K–S | 0.03 |
| Rb–S | 0.03 |
| Rb–As | 0.03 |
| K–Ag | 0.02 |
| Rb–Ag | 0.02 |
| K–As | 0.02 |
| K–Hg | 0.01 |
| Rb–Hg | 0.01 |
| K–Rb | 0.01 |

Its maxima above 0.6 that lie over 0.45 Å from every nucleus mark bonding pairs, lone pairs, or the closed outer shell of an anion or a cation. One this close to a heavy atom can lie inside its core. In a void with almost no density the function is unreliable. Those over 0.5 Å beyond the nearest atom's covalent radius aren't listed. This is the highest beside each site.

| Nearest site | ELF | Fractional position | Distance (Å) | Next nearest | Its distance (Å) |
| --- | --- | --- | --- | --- | --- |
| S34 | 0.95 | 0.896 0.700 0.625 | 0.87 | S36 | 2.49 |
| S16 | 0.95 | 0.104 0.100 0.917 | 0.84 | K1 | 2.37 |
| S12 | 0.95 | 0.646 0.178 0.448 | 0.82 | S10 | 2.44 |
| S23 | 0.95 | 0.208 0.544 0.000 | 0.84 | S15 | 2.44 |
| S33 | 0.95 | 0.875 0.500 0.979 | 0.91 | S28 | 2.44 |
| S3 | 0.95 | 0.458 0.133 0.948 | 0.80 | S11 | 2.39 |
| S11 | 0.95 | 0.562 0.256 0.083 | 0.90 | K3 | 2.44 |
| S31 | 0.95 | 0.812 0.556 0.510 | 0.85 | S32 | 2.41 |
| S20 | 0.95 | 0.042 0.144 0.427 | 0.84 | S19 | 2.42 |
| S4 | 0.95 | 0.458 0.789 0.000 | 0.87 | S9 | 2.40 |
| S36 | 0.95 | 0.000 0.833 0.510 | 0.91 | S34 | 2.42 |
| S28 | 0.95 | 0.750 0.378 0.854 | 0.86 | S33 | 2.38 |
| S7 | 0.95 | 0.417 0.789 0.667 | 0.82 | S8 | 2.44 |
| S27 | 0.95 | 0.812 0.844 0.000 | 0.80 | S35 | 2.43 |
| S21 | 0.95 | 0.229 0.222 0.052 | 0.89 | S16 | 2.49 |
| S35 | 0.95 | 0.979 0.878 0.167 | 0.84 | S27 | 2.50 |
| S10 | 0.95 | 0.521 0.144 0.615 | 0.91 | S12 | 2.48 |
| S8 | 0.95 | 0.333 0.867 0.521 | 0.83 | S7 | 2.40 |
| S15 | 0.95 | 0.250 0.489 0.823 | 0.90 | S23 | 2.55 |
| S19 | 0.95 | 0.104 0.156 0.625 | 0.91 | S20 | 2.49 |
| S9 | 0.95 | 0.396 0.844 0.167 | 0.84 | S4 | 2.51 |
| S32 | 0.95 | 0.771 0.600 0.344 | 0.88 | S31 | 2.38 |
| S17 | 0.93 | 0.250 0.278 0.323 | 0.85 | As7 | 2.56 |
| S13 | 0.93 | 0.396 0.244 0.729 | 0.87 | As8 | 2.59 |
| S24 | 0.93 | 0.312 0.611 0.281 | 0.80 | Rb4 | 2.48 |
| As9 | 0.93 | 0.625 0.656 0.927 | 1.31 | Rb3 | 2.50 |
| S6 | 0.93 | 0.188 0.889 0.667 | 0.86 | As2 | 2.54 |
| S22 | 0.93 | 0.188 0.522 0.552 | 0.86 | As6 | 2.71 |
| As1 | 0.93 | 0.312 0.044 0.052 | 1.28 | K1 | 2.84 |
| As6 | 0.93 | 0.875 0.344 0.417 | 1.31 | S31 | 2.94 |
| S5 | 0.93 | 0.729 0.022 0.396 | 0.87 | As3 | 2.63 |
| S29 | 0.93 | 0.146 0.744 0.250 | 0.89 | As11 | 2.59 |
| S30 | 0.93 | 0.646 0.589 0.729 | 0.91 | As10 | 2.60 |
| As12 | 0.93 | 0.021 0.689 0.042 | 1.28 | Rb4 | 2.42 |
| S1 | 0.93 | 0.604 0.056 0.781 | 0.87 | As4 | 2.65 |
| S18 | 0.93 | 0.750 0.311 0.635 | 0.88 | K2 | 2.35 |
| S2 | 0.92 | 0.438 0.100 0.260 | 0.89 | As1 | 2.58 |
| S14 | 0.92 | 0.958 0.311 0.219 | 0.86 | As5 | 2.58 |
| S26 | 0.92 | 0.625 0.667 0.146 | 0.84 | As9 | 2.56 |
| S25 | 0.92 | 0.021 0.700 0.823 | 0.86 | As12 | 2.59 |
| As8 | 0.92 | 0.375 0.300 0.948 | 1.27 | S3 | 2.73 |
| As2 | 0.92 | 0.167 0.978 0.469 | 1.29 | Ag2 | 2.64 |
| As5 | 0.91 | 0.958 0.344 0.979 | 1.23 | S33 | 2.71 |
| As11 | 0.91 | 0.125 0.678 0.479 | 1.20 | S8 | 2.69 |
| As4 | 0.91 | 0.729 0.011 0.010 | 1.19 | S27 | 2.72 |
| As10 | 0.91 | 0.500 0.622 0.510 | 1.19 | S31 | 2.77 |
| Rb4 | 0.90 | 0.021 0.589 0.198 | 0.74 | S32 | 2.74 |
| Rb1 | 0.90 | 0.812 0.156 0.281 | 0.78 | S20 | 3.27 |
| Rb2 | 0.90 | 0.979 0.556 0.656 | 0.76 | S18 | 2.90 |
| Rb3 | 0.90 | 0.667 0.778 0.781 | 0.77 | S34 | 2.86 |
| As7 | 0.89 | 0.396 0.300 0.531 | 0.91 | Hg1 | 2.37 |
| As3 | 0.89 | 0.729 0.944 0.583 | 0.90 | Ag1 | 2.25 |
| K4 | 0.88 | 0.750 0.811 0.271 | 0.68 | S29 | 2.81 |
| K2 | 0.88 | 0.729 0.211 0.729 | 0.67 | S18 | 2.89 |
| K3 | 0.88 | 0.438 0.344 0.156 | 0.69 | S11 | 2.93 |
| K1 | 0.88 | 0.271 0.011 0.854 | 0.69 | S1 | 2.84 |
| Ag1 | 0.63 | 0.958 0.989 0.719 | 0.51 | S6 | 2.00 |
| Ag2 | 0.62 | 0.417 0.911 0.344 | 0.51 | S5 | 2.08 |
| Hg1 | 0.61 | 0.396 0.389 0.667 | 0.50 | S13 | 2.05 |
| Hg2 | 0.61 | 0.333 0.467 0.406 | 0.50 | S22 | 2.23 |

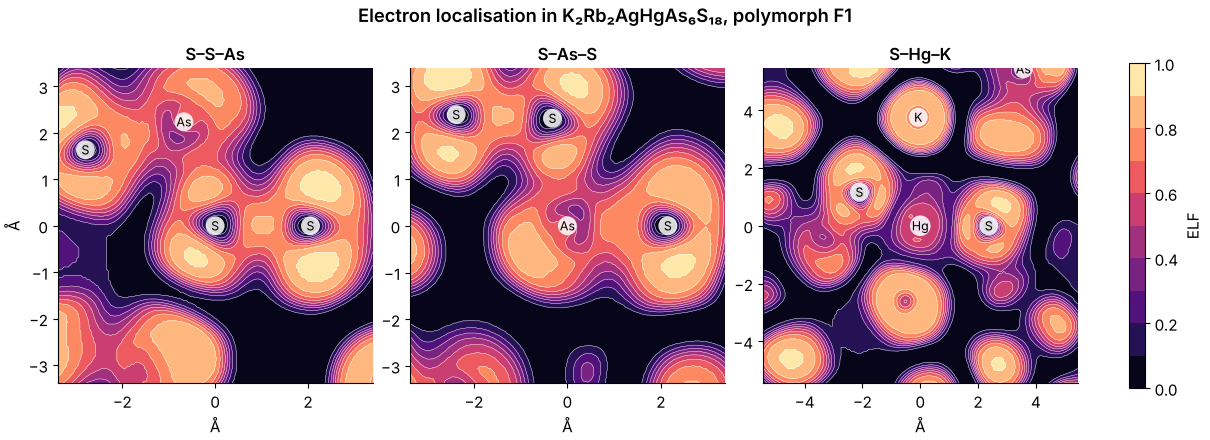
Ordering F1-16 (P1). The electron localisation function of the valence electrons in planes through S–S–As, S–As–S and S–Hg–K. Atoms within 0.35 Å of a plane are labelled, and values inside their cores mean nothing. Any specks or ragged edges where the density is low are numerical noise.

VASP averages an electron's electrostatic energy in the smooth density over a small sphere round each nucleus. Between atoms of one element, a lower energy tends to bind the core electrons more tightly. It isn't a core level, which also feels exchange and correlation, and the true shape of the atom's own shells inside its sphere. So calculated core levels can split by more or less. These are VASP's values in eV, with the atoms in order of atomic number.

```
 average (electrostatic) potential at core
       1-141.9982       2-141.2755       3-142.9633       4-142.7413       5-141.2859
       6-141.4153       7-142.4579       8-142.6183       9-142.5753      10-142.5249
      11-142.8205      12-142.5564      13-141.9186      14-141.2152      15-142.7744
      16-143.0597      17-142.0262      18-141.3132      19-142.4856      20-142.5332
      21-142.8044      22-141.6797      23-142.8062      24-141.5867      25-141.2869
      26-141.2508      27-142.7546      28-142.8327      29-141.0501      30-141.5943
      31-142.6089      32-142.4374      33-142.8034      34-142.5091      35-142.6275
      36-142.3909      37 -83.5278      38 -83.7744      39 -83.9145      40 -83.2402
      41 -39.7125      42 -39.7363      43 -39.7219      44 -40.2241      45 -39.8620
      46 -39.7007      47 -39.8348      48 -40.0061      49 -39.9389      50 -39.6941
      51 -39.5270      52 -39.9124      53 -58.4028      54 -58.0335      55 -58.4065
      56 -58.0909      57 -96.6724      58 -95.8420      59 -98.0475      60 -98.3193
```

| Site | Energy at the core (eV) | Below the element's mean (eV) | Madelung potential of the Bader charges (V) | Of the nominal charges (V) |
| --- | --- | --- | --- | --- |
| K1 | -83.528 | -0.09 | -5.05 | -8.01 |
| K2 | -83.774 | +0.16 | -5.78 | -11.76 |
| K3 | -83.915 | +0.30 | -5.28 | -9.72 |
| K4 | -83.240 | -0.37 | -6.80 | -13.40 |
| Rb1 | -58.403 | +0.17 | -6.20 | -12.47 |
| Rb2 | -58.033 | -0.20 | -6.07 | -10.85 |
| Rb3 | -58.407 | +0.17 | -4.94 | -6.38 |
| Rb4 | -58.091 | -0.14 | -5.27 | -7.19 |
| Ag1 | -96.672 | +0.42 | -3.03 | -8.63 |
| Ag2 | -95.842 | -0.42 | -5.51 | -13.28 |
| Hg1 | -98.047 | -0.14 | -5.58 | -8.73 |
| Hg2 | -98.319 | +0.14 | -5.07 | -9.09 |
| As1 | -39.712 | -0.11 | -6.79 | -40.18 |
| As2 | -39.736 | -0.09 | -8.03 | -38.32 |
| As3 | -39.722 | -0.10 | -7.34 | -36.96 |
| As4 | -40.224 | +0.40 | -5.67 | -37.27 |
| As5 | -39.862 | +0.04 | -6.44 | -38.83 |
| As6 | -39.701 | -0.12 | -7.48 | -34.05 |
| As7 | -39.835 | +0.01 | -7.06 | -36.51 |
| As8 | -40.006 | +0.18 | -6.38 | -40.17 |
| As9 | -39.939 | +0.12 | -5.92 | -34.04 |
| As10 | -39.694 | -0.13 | -7.22 | -37.34 |
| As11 | -39.527 | -0.30 | -8.04 | -38.17 |
| As12 | -39.912 | +0.09 | -5.80 | -33.46 |
| S1 | -141.998 | -0.21 | +7.05 | +20.09 |
| S2 | -141.275 | -0.94 | +4.92 | +15.82 |
| S3 | -142.963 | +0.75 | +3.81 | +17.15 |
| S4 | -142.741 | +0.53 | +3.71 | +18.49 |
| S5 | -141.286 | -0.92 | +5.26 | +17.15 |
| S6 | -141.415 | -0.80 | +4.92 | +17.50 |
| S7 | -142.458 | +0.25 | +2.31 | +14.96 |
| S8 | -142.618 | +0.41 | +1.91 | +20.30 |
| S9 | -142.575 | +0.36 | +2.16 | +13.11 |
| S10 | -142.525 | +0.31 | +1.63 | +14.43 |
| S11 | -142.821 | +0.61 | +3.55 | +15.91 |
| S12 | -142.556 | +0.35 | +0.79 | +13.38 |
| S13 | -141.919 | -0.29 | +5.48 | +17.79 |
| S14 | -141.215 | -1.00 | +7.06 | +18.66 |
| S15 | -142.774 | +0.56 | +2.80 | +14.33 |
| S16 | -143.060 | +0.85 | +4.24 | +17.68 |
| S17 | -142.026 | -0.18 | +5.07 | +18.89 |
| S18 | -141.313 | -0.90 | +6.48 | +21.03 |
| S19 | -142.486 | +0.27 | +2.01 | +14.93 |
| S20 | -142.533 | +0.32 | +1.83 | +15.45 |
| S21 | -142.804 | +0.59 | +3.43 | +16.65 |
| S22 | -141.680 | -0.53 | +6.33 | +26.88 |
| S23 | -142.806 | +0.60 | +3.64 | +18.44 |
| S24 | -141.587 | -0.62 | +5.49 | +19.12 |
| S25 | -141.287 | -0.92 | +6.97 | +20.52 |
| S26 | -141.251 | -0.96 | +7.01 | +20.03 |
| S27 | -142.755 | +0.54 | +3.85 | +19.07 |
| S28 | -142.833 | +0.62 | +2.66 | +13.62 |
| S29 | -141.050 | -1.16 | +5.75 | +17.77 |
| S30 | -141.594 | -0.62 | +6.27 | +19.31 |
| S31 | -142.609 | +0.40 | +2.21 | +19.26 |
| S32 | -142.437 | +0.23 | +2.26 | +14.21 |
| S33 | -142.803 | +0.59 | +3.66 | +18.39 |
| S34 | -142.509 | +0.30 | +2.30 | +14.90 |
| S35 | -142.627 | +0.42 | +2.17 | +13.15 |
| S36 | -142.391 | +0.18 | +1.88 | +17.96 |

The Madelung potentials are Ewald sums over point charges at the other nuclei. A higher one binds electrons more tightly, but it leaves out the atom's own charge and the shapes of its neighbours, so it need not follow small shifts. Their energy, E = ½ Σ qV, is -1.63 eV per atom with the Bader charges and -29.99 with the nominal ones.

### Means over the orderings

The weights are scaled to add to one: 0.803 and 0.197. The spread is the weighted standard deviation.

| Element | Bader charge (e) | Spread between orderings (e) | Volume (Å³) |
| --- | --- | --- | --- |
| Rb | +0.844 | 0.002 | 29.49 |
| K | +0.835 | 0.003 | 21.62 |
| Ag | +0.359 | 0.000 | 24.33 |
| Hg | +0.547 | 0.001 | 24.50 |
| As | +0.788 | 0.001 | 21.34 |
| S | -0.500 | 0.000 | 29.03 |

| Pair | Distance (Å) | Least density (e/Å³) | Orderings that have it |
| --- | --- | --- | --- |
| S–S | 2.061 | 1.005 | F1-1 (P1) and F1-16 (P1) |
| As–S | 2.274 | 0.717 | F1-1 (P1) and F1-16 (P1) |
| Ag–S | 2.467 | 0.465 | F1-1 (P1) and F1-16 (P1) |
| Hg–S | 2.562 | 0.459 | F1-1 (P1) and F1-16 (P1) |
| Ag–As | 3.067 | 0.162 | F1-1 (P1) and F1-16 (P1) |
| K–S | 3.333 | 0.065 | F1-1 (P1) and F1-16 (P1) |
| Rb–S | 3.583 | 0.052 | F1-1 (P1) and F1-16 (P1) |
| K–Ag | 3.530 | 0.046 | F1-1 (P1) and F1-16 (P1) |
| Rb–Hg | 3.792 | 0.043 | F1-1 (P1) and F1-16 (P1) |
| K–As | 3.716 | 0.041 | F1-1 (P1) and F1-16 (P1) |
| Rb–Ag | 3.795 | 0.037 | F1-1 (P1) and F1-16 (P1) |
| Rb–As | 3.948 | 0.038 | F1-1 (P1) and F1-16 (P1) |
| K–Hg | 4.052 | 0.025 | F1-1 (P1) and F1-16 (P1) |
| K–Rb | 4.475 | 0.012 | F1-1 (P1) and F1-16 (P1) |

## Elastic constants of K2Rb2AgHgAs6S18, polymorph F1

The elastic tensor says how hard the crystal is to deform in each way, and so whether it is mechanically stable, how stiff a polycrystal or a film of it would be, and how fast sound travels in it. It is found here by straining the cell a little, relaxing the atoms and reading the stress.

This polymorph has several orderings, and the values are for one of them: F1-1, 60 atoms in P1, standing for 80% of the weight at 300 K.

### The set-up

The calculations are in VASP, with the projector augmented-wave method, plane waves up to 600 eV and r²SCAN+rVV10. The cell has 60 atoms, and its k-mesh is 3×2×2, centred on Γ. There is no spin polarisation or spin–orbit coupling. Every distorted cell keeps that mesh and the same Fourier grids, of which the finer is 108×216×240, so that the errors of the grids cancel between cells. VASP calculates one fixed geometry at a time, which is called a point, and a quasi-Newton optimiser outside it moves the atoms between points, with a first guess at the curvatures that it corrects as it goes. The first point of a run starts from rough orbitals in PBE.

These settings move the minimum a little, so the cell was relaxed again, from where an earlier relaxation had ended, and then the atoms alone. The points' volumes were 1602.34, 1634.60, 1599.87, 1603.88, 1602.57, 1599.79, 1599.79, 1599.79, 1599.79, 1599.79, 1599.79, 1599.79, 1599.79 and 1599.79 Å³. The second is a deliberate change, which tests the stress against the energy. A soft crystal's stress depends strongly on where its atoms sit, so the limit on forces is 3 meV/Å, or 6 after eight points. VASP's input for the last of these points was:

```
ENCUT = 600
PREC = Normal
LASPH = True
GGA_COMPAT = False
LMAXMIX = 6
LREAL = False
ISIF = 2
ALGO = Normal
EDIFF = 3e-06
NELM = 100
NELMIN = 14
NBANDS = 327
ISMEAR = 0
SIGMA = 0.03
NGXF = 108
NGYF = 216
NGZF = 240
NGX = 48
NGY = 96
NGZ = 96
AMIX = 0.4
AMIX_MAG = 0.6
BMIX_MAG = 0.3
AMIN = 0.1
METAGGA = R2SCAN
LUSE_VDW = True
IVDW_NL = 2
BPARAM = 11.95
CPARAM = 0.0093
```

At the first point the electrons settled in these cycles, whose columns are the step, the energy in eV, its change, the change of the band energy, the number of evaluations, and the residuals of the orbitals and of the density:

```
DAV:   1    -0.711169013118E+03   -0.71117E+03   -0.15615E+01  7224   0.204E+01    0.638E+00
DAV:   2    -0.710966938541E+03    0.20207E+00   -0.30985E+00  7536   0.103E+01    0.204E+01
DAV:   3    -0.710981924623E+03   -0.14986E-01   -0.39380E-01  8920   0.161E+00    0.183E+01
DAV:   4    -0.710997809731E+03   -0.15885E-01   -0.47666E-02  9744   0.115E+00    0.110E+01
DAV:   5    -0.710903704085E+03    0.94106E-01   -0.19955E-01  7904   0.415E+00    0.307E+00
DAV:   6    -0.710919096691E+03   -0.15393E-01   -0.22560E-01  8576   0.104E+00    0.328E+00
DAV:   7    -0.710919161884E+03   -0.65192E-04   -0.21636E-02  9136   0.737E-01    0.351E+00
DAV:   8    -0.710920652056E+03   -0.14902E-02   -0.54735E-03  8904   0.543E-01    0.328E+00
DAV:   9    -0.710921953355E+03   -0.13013E-02   -0.71841E-03  8944   0.268E-01    0.134E+00
DAV:  10    -0.710921253203E+03    0.70015E-03   -0.17418E-03  7704   0.165E-01    0.978E-01
DAV:  11    -0.710920895788E+03    0.35742E-03   -0.57458E-04 10208   0.792E-02    0.855E-01
DAV:  12    -0.710920631001E+03    0.26479E-03   -0.19168E-04  9008   0.605E-02    0.712E-01
DAV:  13    -0.710919901968E+03    0.72903E-03   -0.50494E-04  7992   0.186E-01    0.436E-01
DAV:  14    -0.710919508366E+03    0.39360E-03   -0.16588E-03  8648   0.207E-01    0.170E-01
DAV:  15    -0.710919577955E+03   -0.69589E-04   -0.45846E-04  6176   0.493E-02    0.204E-01
DAV:  16    -0.710919568232E+03    0.97230E-05   -0.18104E-05  5488   0.178E-02    0.192E-01
DAV:  17    -0.710919550510E+03    0.17722E-04   -0.92142E-06  4672   0.119E-02    0.160E-01
DAV:  18    -0.710919504074E+03    0.46436E-04   -0.55266E-05  6784   0.521E-02    0.820E-02
DAV:  19    -0.710919497471E+03    0.66030E-05   -0.83790E-05  7400   0.298E-02    0.500E-02
DAV:  20    -0.710919498045E+03   -0.57445E-06   -0.45664E-06  3368   0.726E-03
```

For each point the next listing has VASP's last cycle, its energy in eV and its stress, and then the largest force. The stress is in kbar, in the order xx, yy, zz, xy, yz, zx, and is positive in compression. Below, stresses are multiplied by −0.1, to be in GPa and positive in tension, and are put in the order xx, yy, zz, yz, xz, xy.

```
point 1
DAV:  20    -0.710919498045E+03   -0.57445E-06   -0.45664E-06  3368   0.726E-03
   1 F= -.71091950E+03 E0= -.71091950E+03  d E =-.136311-105
  in kB      -1.38434    -0.49117    -0.13893    -0.05760     0.05851    -0.10935
  largest force 47.0 meV/Å
point 2
DAV:  18    -0.710887823463E+03   -0.26811E-05   -0.22785E-06  2912   0.171E-02
   1 F= -.71088782E+03 E0= -.71088782E+03  d E =-.158564E-80
  in kB      -4.08978    -3.25278    -2.97039    -0.03723     0.10539    -0.16717
  largest force 45.2 meV/Å
point 3
DAV:  13    -0.710927918608E+03    0.24060E-05   -0.47589E-06  3400   0.875E-03
   1 F= -.71092792E+03 E0= -.71092792E+03  d E =-.336463E-88
  in kB      -0.02669    -0.14077    -0.19025    -0.03609    -0.02627    -0.02364
  largest force 17.4 meV/Å
point 4
DAV:  14    -0.710928361935E+03    0.16870E-05   -0.27502E-05  5112   0.173E-02
   1 F= -.71092836E+03 E0= -.71092836E+03  d E =-.301931E-84
  in kB      -0.67424    -0.81578    -0.85818    -0.01813    -0.00476    -0.00488
  largest force 12.8 meV/Å
point 5
DAV:  14    -0.710928644583E+03   -0.22833E-05   -0.19197E-05  4504   0.141E-02
   1 F= -.71092864E+03 E0= -.71092864E+03  d E =-.487899E-83
  in kB      -0.66181    -0.68749    -0.71901     0.00441    -0.00977     0.01076
  largest force 15.2 meV/Å
point 6
DAV:  12    -0.710928788057E+03    0.24693E-05   -0.42775E-06  3392   0.108E-02
   1 F= -.71092879E+03 E0= -.71092879E+03  d E =-.983855E-84
  in kB      -0.57284    -0.48725    -0.44727     0.02213    -0.01415     0.01198
  largest force 13.2 meV/Å
point 7
DAV:   5    -0.710928794910E+03    0.33731E-07   -0.85814E-07  2816   0.496E-03
   1 F= -.71092879E+03 E0= -.71092879E+03  d E =-.176008E-83
  in kB      -0.55111    -0.43428    -0.38029     0.01418    -0.00994     0.00716
  largest force 11.6 meV/Å
point 8
DAV:  11    -0.710929170042E+03    0.80583E-06   -0.43275E-06  3280   0.103E-02
   1 F= -.71092917E+03 E0= -.71092917E+03  d E =-.180039E-83
  in kB      -0.51037    -0.42980    -0.44308    -0.06233    -0.00341     0.00620
  largest force 10.9 meV/Å
point 9
DAV:  12    -0.710928967440E+03    0.16403E-06   -0.10738E-05  3640   0.108E-02
   1 F= -.71092897E+03 E0= -.71092897E+03  d E =-.350283E-84
  in kB      -0.48950    -0.42761    -0.45425    -0.07055     0.01672     0.01200
  largest force 15.8 meV/Å
point 10
DAV:  10    -0.710929200278E+03   -0.15501E-06   -0.12880E-05  4608   0.183E-02
   1 F= -.71092920E+03 E0= -.71092920E+03  d E =-.392972E-83
  in kB      -0.57337    -0.49060    -0.50221    -0.04914    -0.00519     0.00726
  largest force 35.8 meV/Å
point 11
DAV:  14    -0.710929112907E+03   -0.41124E-07   -0.18319E-07  2816   0.217E-03
   1 F= -.71092911E+03 E0= -.71092911E+03  d E =-.995328E-83
  in kB      -0.49870    -0.40782    -0.41359    -0.03733    -0.00180     0.00797
  largest force 9.8 meV/Å
point 12
DAV:  14    -0.710929228919E+03   -0.93016E-07   -0.73174E-07  2816   0.382E-03
   1 F= -.71092923E+03 E0= -.71092923E+03  d E =-.261780E-82
  in kB      -0.50307    -0.42814    -0.44243    -0.03883    -0.00006    -0.00692
  largest force 3.6 meV/Å
point 13
DAV:  14    -0.710929251143E+03    0.61700E-08   -0.14133E-07  2816   0.177E-03
   1 F= -.71092925E+03 E0= -.71092925E+03  d E =-.342079E-82
  in kB      -0.50307    -0.43454    -0.46769    -0.04253     0.00514     0.00066
  largest force 2.3 meV/Å
point 14
DAV:  14    -0.710929251196E+03   -0.48021E-09   -0.17216E-08  2792   0.562E-04
   1 F= -.71092925E+03 E0= -.71092925E+03  d E =-.416050E-82
  in kB      -0.50316    -0.43446    -0.46768    -0.04265     0.00509     0.00055
  largest force 2.2 meV/Å
```

The last point's cell, and its atoms' positions in Å and forces in eV/Å, follow. The atoms are in the order 36 S, 4 K, 12 As, 4 Rb, 2 Ag and 2 Hg.

```
  volume of cell :     1599.79
      direct lattice vectors                 reciprocal lattice vectors
     7.155076327 -0.017597958 -0.007177008     0.139841027  0.028617945  0.009698147
    -2.997831562 14.647199908  0.004854496     0.000172234  0.068306287  0.004221247
    -0.866511635 -0.941689280 15.273338542     0.000065657 -0.000008263  0.065476786

 POSITION                                       TOTAL-FORCE (eV/Angst)
 -----------------------------------------------------------------------------------
      3.93328     -0.67022     12.32057         0.000232      0.000002     -0.000071
      2.00146      0.55427      3.94003         0.000029     -0.000143     -0.000290
      2.77644      1.41238     14.44418         0.000355     -0.000001      0.000555
      0.41451     12.18339      0.06625         0.000203      0.000114      0.000314
      1.68495     13.67284      6.08123        -0.000567      0.000093     -0.000015
     -2.06794     13.17783     10.36815        -0.000002     -0.000273     -0.000574
     -0.26805     10.46714      9.54335         0.000445      0.000114      0.000012
     -0.08603     11.61991      7.81989        -0.000229     -0.000162      0.000230
      0.51794     12.83843      2.01716        -0.000655      0.000897     -0.000227
      2.88877      0.80566      8.81990         0.000099      0.000348      0.000074
      3.88531      3.12195      1.07030         0.000068     -0.000128     -0.000647
      2.93454      1.74991      6.98985        -0.000131      0.000201      0.000225
      0.73440      3.40529     11.33467         0.000342      0.000036     -0.000122
      5.82632      5.13939      2.81763        -0.000154     -0.000249      0.000010
     -0.65965      5.86104     13.23954         0.000125      0.000076      0.000051
     -0.88564      1.18169     14.16387         0.000121      0.000213      0.000107
      1.30091      4.04333      5.29360         0.000073      0.000264     -0.000185
      3.78306      5.02663      9.51792         0.000305      0.000039      0.000256
     -0.58425      1.11743      8.93966         0.000103     -0.000069      0.000190
     -0.59945      2.21845      7.19729         0.000152      0.000237     -0.000241
      0.19733      2.80147      0.83245        -0.000674      0.000021     -0.000548
     -0.56762      6.38399      8.13191         0.000528     -0.000191     -0.000054
     -0.37229      6.65596     15.11981        -0.000248     -0.000225      0.000035
      0.37506      8.52595      4.88987        -0.000019     -0.000018      0.000067
     -2.34493     10.14090     12.92952         0.000004     -0.000020      0.000287
      2.53789      9.03576      1.91939        -0.000053     -0.000320      0.000109
      4.04470     12.68043      0.02857         0.000909     -0.000297      0.000528
      2.84279      5.37239     13.07258        -0.000038      0.000011      0.000018
     -1.77222     10.94075      4.44738         0.000021      0.000714      0.000941
      1.34752      7.83475     10.85335         0.000012      0.000007      0.000076
      3.43265      7.12414      7.08944         0.000067      0.000231     -0.000327
      4.03741      7.89055      5.28413         0.000203     -0.000197      0.000444
      3.08262      6.14676     14.96795        -0.000066      0.000030      0.000050
      3.16925     10.18463      9.45119         0.000078     -0.000074     -0.000060
      4.17880     13.29657      1.99160         0.000287      0.000493     -0.000252
      3.42501     11.19237      7.67441        -0.000108     -0.000154      0.000174
     -1.94476     13.37662     13.42620        -0.000685      0.000031     -0.000736
     -2.18013      7.76421     10.70082         0.000246      0.000114     -0.000059
      2.25682     11.00640      4.40320         0.000006      0.000115     -0.000004
     -1.41542      8.49609      2.33595        -0.000118     -0.000097      0.000079
      1.96192     -0.07952      1.88268        -0.000148     -0.000783      0.001197
      1.02041     -0.48932      8.40892         0.000187      0.000468      0.000184
      1.84676     12.85836      8.09405         0.000504     -0.000558     -0.000316
      4.42734     -0.20645     14.43540        -0.000353      0.000104     -0.000331
      5.73533      4.49314      0.77092        -0.000007     -0.000312      0.000029
      4.70194      5.21483      7.52276         0.000114      0.000106     -0.000183
      1.37477      3.36236      7.40684         0.000165     -0.000063     -0.000394
      0.90275      4.17800     13.38546        -0.000400     -0.000266      0.000011
      1.58013      7.92081     15.05854        -0.000176     -0.000342     -0.000060
      1.31818      8.92596      8.92076         0.000325     -0.000276     -0.000236
     -1.42763      9.39106      5.98651         0.000014     -0.000288     -0.000093
     -2.41916     10.02515     15.08187         0.000095      0.000457     -0.000833
      5.67495      1.57973      3.91157        -0.000037      0.000127      0.000104
      4.43024      2.58750     11.49960         0.000498     -0.000015      0.000542
      2.20312      5.71736      2.47438         0.000208     -0.000386      0.000030
      1.34631     10.60631     12.54175         0.000304      0.000033      0.000072
      2.81836     13.58438     10.93276        -0.001722     -0.000033     -0.001439
     -0.58509     12.97400      5.17558         0.000238      0.000293      0.001092
      1.13353      5.43505      9.89215        -0.001939     -0.000010     -0.000164
      0.68219      6.33303      5.77680         0.000870     -0.000042      0.000371
 -----------------------------------------------------------------------------------
    total drift:                                0.006005     -0.003506      0.004320
```

This is the unstrained structure of polymorph F1. Reduced by its symmetry, with the conventional cell in Å and degrees and one atom of each site, it is:

```
P1; a 7.155, b 14.951, c 15.327, α 92.8, β 93.3, γ 101.7
K 0.241 0.970 0.879
K 0.021 0.575 0.700
K 0.673 0.771 0.288
K 0.068 0.590 0.153
Rb 0.877 0.125 0.256
Rb 0.805 0.226 0.753
Rb 0.496 0.401 0.162
Rb 0.613 0.778 0.821
Ag 0.889 0.975 0.716
Ag 0.340 0.908 0.339
Hg 0.410 0.413 0.648
Hg 0.333 0.457 0.378
As 0.290 0.003 0.123
As 0.210 0.002 0.551
As 0.705 0.913 0.530
As 0.753 0.048 0.945
As 0.938 0.311 0.051
As 0.880 0.389 0.493
As 0.360 0.261 0.485
As 0.376 0.342 0.876
As 0.594 0.605 0.986
As 0.526 0.648 0.584
As 0.127 0.666 0.392
As 0.095 0.748 0.987
S 0.650 0.007 0.807
S 0.334 0.055 0.258
S 0.569 0.158 0.946
S 0.407 0.833 0.004
S 0.686 0.960 0.398
S 0.188 0.944 0.679
S 0.355 0.755 0.625
S 0.396 0.827 0.512
S 0.459 0.886 0.132
S 0.513 0.093 0.578
S 0.643 0.218 0.070
S 0.528 0.150 0.458
S 0.310 0.281 0.742
S 0.989 0.364 0.185
S 0.204 0.456 0.867
S 0.047 0.140 0.927
S 0.349 0.299 0.347
S 0.765 0.384 0.623
S 0.037 0.114 0.585
S 0.049 0.182 0.471
S 0.116 0.195 0.054
S 0.182 0.470 0.532
S 0.285 0.518 0.990
S 0.344 0.603 0.320
S 0.088 0.747 0.846
S 0.632 0.626 0.126
S 0.929 0.867 0.002
S 0.678 0.423 0.856
S 0.108 0.766 0.291
S 0.518 0.581 0.711
S 0.753 0.517 0.464
S 0.842 0.562 0.346
S 0.752 0.484 0.980
S 0.826 0.736 0.619
S 0.984 0.917 0.131
S 0.874 0.797 0.503
K has 7 or 8 S at 3.07–3.70 Å; Rb has 8 to 10 S at 3.21–4.12 Å; Ag has 2 or 3 S at 2.37–2.58 Å; Hg has 3 or 4 S at 2.39–2.71 Å; As has 3 S at 2.14–2.35 Å; S–S contacts of 2.05–2.08 Å.
```

Tensors and directions refer to the frame that has x along a and y in the plane of a and b. In it the conventional cell's vectors, in Å, are:

```
a = 7.1551 -0.0176 -0.0072
b = -2.9978 14.6472 0.0049
c = -0.8665 -0.9417 15.2733
```

### The strained cells

Hooke's law in Voigt's notation is σ = C ε, where the indices 1 to 6 stand for xx, yy, zz, yz, xz and xy, and a shear is the engineering strain, twice the tensor's entry. The symmetry of this cell leaves 21 independent constants. Each strain gives six stresses, and 6 strains fix them all. Each is taken with both signs, and half the difference of the two stresses is used, which cancels the stress at rest and the term of second order. In each run the first point has the atoms carried along by the strain, and the later ones relax them at a fixed cell. The last geometry is calculated again, from its own orbitals, since the stress settles later than the energy. The forces' change between such repeats is their noise, and can take them a little over the limit.

Strain 1 is ε₁ = 1%.

```
point 1
DAV:  16    -0.710892624284E+03   -0.14398E-05   -0.44963E-06  3664   0.166E-02
   1 F= -.71089262E+03 E0= -.71089262E+03  d E =-.176626E-82
  in kB      -8.10506    -3.43246    -2.83377    -0.10356    -0.14750     0.20552
  largest force 150.9 meV/Å
point 2
DAV:  10    -0.710917201919E+03    0.16236E-06   -0.11972E-05  4736   0.156E-02
   1 F= -.71091720E+03 E0= -.71091720E+03  d E =-.686927E-80
  in kB      -2.78235    -1.86011    -1.76649    -0.23965    -0.00118    -0.05898
  largest force 23.4 meV/Å
point 3
DAV:  11    -0.710917498117E+03    0.15419E-05   -0.38095E-06  3440   0.927E-03
   1 F= -.71091750E+03 E0= -.71091750E+03  d E =-.618660E-79
  in kB      -2.92481    -1.51938    -1.39244    -0.17495    -0.03279    -0.06395
  largest force 14.7 meV/Å
point 4
DAV:   9    -0.710918069790E+03   -0.91168E-06   -0.69886E-06  3912   0.127E-02
   1 F= -.71091807E+03 E0= -.71091807E+03  d E =-.478966E-78
  in kB      -3.05061    -1.59658    -1.44725    -0.20734    -0.02193    -0.09298
  largest force 21.0 meV/Å
point 5
DAV:  14    -0.710918194364E+03   -0.54322E-07   -0.19802E-06  2944   0.505E-03
   1 F= -.71091819E+03 E0= -.71091819E+03  d E =-.551986E-79
  in kB      -3.00753    -1.67403    -1.53695    -0.22590    -0.01229    -0.13608
  largest force 26.7 meV/Å
point 6
DAV:  14    -0.710918428623E+03    0.16822E-07   -0.23444E-07  2816   0.246E-03
   1 F= -.71091843E+03 E0= -.71091843E+03  d E =-.685783E-79
  in kB      -2.86450    -1.61351    -1.47563    -0.21696     0.00078    -0.09609
  largest force 6.3 meV/Å
point 7
DAV:  14    -0.710918472705E+03   -0.98662E-08   -0.15127E-07  2816   0.222E-03
   1 F= -.71091847E+03 E0= -.71091847E+03  d E =-.705181E-79
  in kB      -2.82901    -1.56767    -1.43825    -0.21956     0.00808    -0.10608
  largest force 2.7 meV/Å
point 8
DAV:  18    -0.710918481541E+03    0.20858E-05   -0.24528E-06  3120   0.917E-03
   1 F= -.71091848E+03 E0= -.71091848E+03  d E =-.123966-107
  in kB      -2.86268    -1.59920    -1.48007    -0.21558     0.00399    -0.10384
  largest force 3.4 meV/Å
point 9
DAV:  14    -0.710918459203E+03   -0.95737E-07   -0.18120E-07  2816   0.271E-03
   1 F= -.71091846E+03 E0= -.71091846E+03  d E =-.155028E-96
  in kB      -2.81228    -1.58957    -1.45161    -0.23449     0.00046    -0.10255
  largest force 3.2 meV/Å
point 10
DAV:  14    -0.710918479481E+03   -0.30079E-07   -0.21648E-07  2816   0.187E-03
   1 F= -.71091848E+03 E0= -.71091848E+03  d E =-.406467E-89
  in kB      -2.82510    -1.59996    -1.46091    -0.23224     0.01337    -0.10526
  largest force 4.5 meV/Å
point 11
DAV:  14    -0.710918479542E+03    0.24011E-08   -0.10517E-08  2816   0.516E-04
   1 F= -.71091848E+03 E0= -.71091848E+03  d E =-.216125E-88
  in kB      -2.82465    -1.59949    -1.46052    -0.23231     0.01355    -0.10524
  largest force 1.6 meV/Å
```

The last point's cell, positions and forces are:

```
  volume of cell :     1615.79
      direct lattice vectors                 reciprocal lattice vectors
     7.226627100 -0.017598000 -0.007177000     0.138456462  0.028617945  0.009698147
    -3.027809900 14.647199900  0.004854500     0.000170529  0.068306287  0.004221248
    -0.875176700 -0.941689300 15.273338500     0.000065007 -0.000008263  0.065476786

 POSITION                                       TOTAL-FORCE (eV/Angst)
 -----------------------------------------------------------------------------------
      3.99399     -0.67152     12.30660        -0.000423     -0.000066      0.000830
      2.00686      0.55913      3.94438        -0.000514      0.001467     -0.000554
      2.83881      1.39899     14.43668         0.000166     -0.000048      0.000095
      0.43287     12.20744      0.06884        -0.000214     -0.000131     -0.000004
      1.66424     13.68022      6.08008         0.000977      0.000245      0.000362
     -2.10042     13.16080     10.36232         0.000589     -0.000376      0.000101
     -0.25547     10.45947      9.54796         0.000295     -0.000131     -0.000161
     -0.09083     11.61403      7.82299         0.000315     -0.000551      0.000859
      0.51755     12.86488      2.02133         0.000258      0.000034     -0.000890
      2.88728      0.81180      8.83189        -0.000018      0.000184      0.000093
      3.94138      3.10617      1.06591         0.000140      0.000285     -0.000446
      2.93066      1.76817      7.00773         0.000029      0.000434      0.000433
      0.75729      3.40386     11.32347        -0.000518      0.001252     -0.000558
      5.88870      5.12395      2.81807        -0.000117      0.000416     -0.000624
     -0.63854      5.84099     13.24847         0.000172     -0.000083      0.000118
     -0.88987      1.18389     14.14980         0.000064     -0.000067      0.000157
      1.29628      4.06635      5.32049         0.000043      0.000459     -0.000153
      3.80204      5.03024      9.50321         0.000510      0.000257     -0.000123
     -0.59544      1.08627      8.92556         0.000115      0.000361      0.000036
     -0.61132      2.20381      7.19260        -0.000221      0.000035      0.000362
      0.18745      2.80778      0.81957         0.000005      0.000177     -0.000587
     -0.59278      6.39325      8.14710         0.000046     -0.000834      0.001318
     -0.36041      6.62500     15.13584         0.000119     -0.000036     -0.000227
      0.34831      8.54424      4.89974        -0.000194     -0.000183     -0.000150
     -2.33638     10.14762     12.92605         0.000281     -0.000524      0.000468
      2.57652      9.01145      1.93401         0.000199      0.000667     -0.000372
      4.12817     12.67810      0.01552         0.000062      0.000015      0.000081
      2.86841      5.36792     13.07065        -0.000156      0.000097      0.000128
     -1.81118     10.95174      4.44565        -0.000628     -0.001338     -0.000489
      1.37698      7.83505     10.84854        -0.000192      0.000568     -0.000194
      3.47196      7.12989      7.08738         0.000422     -0.000066     -0.000119
      4.06944      7.90955      5.28482         0.000066      0.000302     -0.000153
      3.10099      6.13549     14.97079         0.000113      0.000167     -0.000079
      3.18630     10.19663      9.44398        -0.000250     -0.000429      0.000143
      4.23953     13.29371      1.98069         0.000016     -0.000256     -0.000787
      3.42692     11.21735      7.67167        -0.000291     -0.000258      0.000348
     -1.93362     13.39341     13.41814        -0.000072     -0.000010     -0.000002
     -2.20736      7.77202     10.68753         0.000107     -0.000012      0.000201
      2.27704     11.00344      4.40914        -0.000147     -0.000246     -0.000241
     -1.44159      8.48374      2.33764         0.000015     -0.000353     -0.000262
      1.97406     -0.06681      1.88566        -0.000186     -0.000154     -0.000866
      1.03175     -0.50241      8.40466         0.000030      0.000294      0.000127
      1.83377     12.87032      8.09520         0.000174     -0.000822      0.000853
      4.49710     -0.21252     14.42024         0.000196      0.000200     -0.000096
      5.78576      4.48971      0.76883        -0.000020      0.000025      0.000085
      4.74681      5.22483      7.52196        -0.000103      0.000052     -0.000143
      1.35345      3.36380      7.42640        -0.000470     -0.000141      0.000034
      0.93226      4.16308     13.37860         0.000328      0.000277     -0.000141
      1.58857      7.90055     15.07450        -0.000310     -0.000783      0.000273
      1.33751      8.92892      8.91754         0.000106      0.000420      0.000393
     -1.46444      9.40756      5.98860         0.000094     -0.000680      0.000200
     -2.40334     10.03444     15.07788         0.000007      0.000357     -0.000259
      5.74195      1.56115      3.90263        -0.000381      0.000116     -0.000311
      4.50069      2.59584     11.48359         0.000097     -0.000076     -0.000169
      2.22265      5.68555      2.48095         0.000591     -0.000328      0.000593
      1.38596     10.60014     12.55436        -0.000063      0.000209      0.000075
      2.86592     13.58007     10.94382        -0.000188     -0.000471     -0.000689
     -0.59503     12.96835      5.16962        -0.000880     -0.000588      0.001064
      1.13695      5.44370      9.89162         0.000035      0.000359     -0.000176
      0.67047      6.35662      5.79453        -0.000226      0.000311      0.000195
 -----------------------------------------------------------------------------------
    total drift:                               -0.009614     -0.008356     -0.005770
```

Strain 1 reversed is ε₁ = −1%.

```
point 1
DAV:  18    -0.710888949768E+03   -0.14069E-05   -0.29410E-05  5680   0.155E-02
   1 F= -.71088895E+03 E0= -.71088895E+03  d E =-.523877E-11
  in kB       7.54834     2.62885     1.78604     0.07627     0.16611    -0.21880
  largest force 164.4 meV/Å
point 2
DAV:  12    -0.710914371469E+03   -0.15370E-05   -0.21930E-05  5600   0.133E-02
   1 F= -.71091437E+03 E0= -.71091437E+03  d E =-.251473E-97
  in kB       2.03329     0.94464     0.57576     0.15108    -0.01780     0.05941
  largest force 19.9 meV/Å
point 3
DAV:   9    -0.710914933368E+03   -0.73375E-06   -0.15481E-05  5120   0.131E-02
   1 F= -.71091493E+03 E0= -.71091493E+03  d E =-.406693E-91
  in kB       2.04908     0.62478     0.54928     0.11398     0.00686     0.08405
  largest force 29.2 meV/Å
point 4
DAV:   9    -0.710915338217E+03   -0.10495E-05   -0.38196E-06  3720   0.124E-02
   1 F= -.71091534E+03 E0= -.71091534E+03  d E =-.127097E-87
  in kB       2.16897     0.71553     0.59152     0.15159     0.02500     0.09696
  largest force 34.7 meV/Å
point 5
DAV:  14    -0.710914766053E+03    0.16487E-07   -0.72252E-07  2816   0.377E-03
   1 F= -.71091477E+03 E0= -.71091477E+03  d E =-.544644E-87
  in kB       2.14832     0.81693     0.61237     0.18291    -0.06206     0.08603
  largest force 21.4 meV/Å
point 6
DAV:  14    -0.710915510903E+03   -0.30239E-07   -0.55638E-07  2816   0.360E-03
   1 F= -.71091551E+03 E0= -.71091551E+03  d E =-.107351E-85
  in kB       2.15070     0.77204     0.61953     0.14530     0.00817     0.08826
  largest force 7.5 meV/Å
point 7
DAV:  14    -0.710915573477E+03   -0.64567E-07   -0.46077E-07  2816   0.363E-03
   1 F= -.71091557E+03 E0= -.71091557E+03  d E =-.117863E-85
  in kB       2.11319     0.79504     0.63966     0.15507    -0.02085     0.10392
  largest force 8.6 meV/Å
point 8
DAV:  14    -0.710915612232E+03    0.10041E-08   -0.16477E-07  2816   0.222E-03
   1 F= -.71091561E+03 E0= -.71091561E+03  d E =-.102810E-85
  in kB       2.11710     0.77445     0.63788     0.15463    -0.01564     0.09749
  largest force 3.5 meV/Å
point 9
DAV:  14    -0.710915626721E+03   -0.16895E-07   -0.16191E-07  2816   0.181E-03
   1 F= -.71091563E+03 E0= -.71091563E+03  d E =-.135913E-85
  in kB       2.10560     0.77322     0.63447     0.15771    -0.02572     0.09865
  largest force 3.5 meV/Å
point 10
DAV:  14    -0.710915626753E+03   -0.31869E-08   -0.18489E-08  2768   0.532E-04
   1 F= -.71091563E+03 E0= -.71091563E+03  d E =-.146344E-85
  in kB       2.10219     0.77002     0.63142     0.15786    -0.02557     0.09900
  largest force 3.2 meV/Å
```

The last point's cell, positions and forces are:

```
  volume of cell :     1583.79
      direct lattice vectors                 reciprocal lattice vectors
     7.083525500 -0.017598000 -0.007177000     0.141253564  0.028617946  0.009698147
    -2.967853300 14.647199900  0.004854500     0.000173974  0.068306287  0.004221248
    -0.857846500 -0.941689300 15.273338500     0.000066320 -0.000008263  0.065476786

 POSITION                                       TOTAL-FORCE (eV/Angst)
 -----------------------------------------------------------------------------------
      3.87326     -0.67210     12.33628        -0.000220     -0.000344      0.000571
      1.99873      0.55109      3.93316         0.000147     -0.000072     -0.000109
      2.71848      1.42739     14.45077        -0.000239     -0.000197      0.000413
      0.40429     12.15978      0.06450        -0.000354     -0.000313     -0.000442
      1.69989     13.66682      6.08274        -0.000498      0.000199      0.000248
     -2.03990     13.19845     10.37091        -0.000131     -0.000183     -0.000049
     -0.28363     10.47785      9.54300        -0.000051      0.000208     -0.000359
     -0.08757     11.62660      7.81956        -0.000241      0.000037      0.000297
      0.52327     12.80901      2.01487         0.000527      0.000446     -0.000092
      2.88169      0.79979      8.80380         0.000004      0.000295     -0.000394
      3.83534      3.14155      1.07225        -0.000503     -0.000207     -0.000527
      2.93442      1.73026      6.96728        -0.000054      0.000510      0.000522
      0.71100      3.40557     11.34712        -0.000114     -0.000034      0.000245
      5.76830      5.15348      2.81720         0.000107      0.000327     -0.000213
     -0.67721      5.88318     13.23139        -0.000087     -0.000039      0.000164
     -0.87873      1.17723     14.17823         0.000363      0.000336      0.000659
      1.30413      4.02382      5.26250        -0.000410     -0.000019     -0.000126
      3.76315      5.02109      9.53569        -0.000657     -0.000096     -0.000469
     -0.57846      1.15311      8.94901        -0.000052      0.000326     -0.000163
     -0.58961      2.23732      7.19734         0.000123     -0.000067      0.000225
      0.21076      2.79164      0.84571         0.000349      0.000202     -0.000543
     -0.54355      6.37285      8.11746        -0.000350     -0.000149     -0.000324
     -0.38073      6.68721     15.10505        -0.000328      0.000236     -0.000256
      0.39882      8.51224      4.88610        -0.000072      0.000033     -0.000045
     -2.34168     10.13366     12.93099        -0.000018     -0.000281      0.000088
      2.49983      9.05429      1.91108         0.000161      0.001757     -0.000242
      3.97052     12.68043      0.03978        -0.000311     -0.000293      0.000363
      2.81812      5.37449     13.07700         0.000095      0.000372      0.000475
     -1.73704     10.93165      4.45355        -0.000035      0.000031      0.000596
      1.31820      7.83376     10.85789         0.000313      0.000105     -0.000022
      3.39141      7.11957      7.09587        -0.000188     -0.000261     -0.000091
      4.00439      7.87033      5.28715         0.000082      0.000380      0.000066
      3.06581      6.15321     14.96845         0.000233      0.000091     -0.000208
      3.14691     10.17423      9.45768         0.000069     -0.000392     -0.000156
      4.12649     13.30143      1.99901        -0.000036     -0.001182      0.000120
      3.41536     11.17059      7.67744         0.000042     -0.000268     -0.000159
     -1.95565     13.35879     13.42859         0.000126     -0.000256      0.000176
     -2.15912      7.75803     10.71106        -0.000123      0.000012     -0.000071
      2.23368     11.01049      4.39958        -0.000119      0.000229     -0.000035
     -1.38745      8.50886      2.33774         0.000206      0.000309     -0.000074
      1.95907     -0.09249      1.87761        -0.000253     -0.001084      0.000504
      1.00052     -0.47484      8.40930        -0.000067      0.000914      0.000306
      1.85212     12.84867      8.09349         0.000518     -0.001416     -0.000734
      4.35938     -0.20087     14.45157         0.000779      0.001038     -0.000324
      5.69303      4.49737      0.77228        -0.000092     -0.000736     -0.000035
      4.65376      5.20486      7.52650         0.000600      0.000279      0.000471
      1.39564      3.36222      7.38150         0.000242     -0.000609     -0.000008
      0.87275      4.19198     13.39329         0.000001      0.000681     -0.000442
      1.57678      7.93938     15.04846         0.000275     -0.001238     -0.000278
      1.29328      8.92414      8.92500        -0.000132      0.000449      0.000589
     -1.39595      9.37612      5.98918         0.000018     -0.000044     -0.000357
     -2.42446     10.01389     15.08348        -0.000483      0.000565     -0.000382
      5.61190      1.59732      3.91710         0.000077     -0.000249     -0.000111
      4.36049      2.57501     11.51469        -0.000250      0.000256     -0.000828
      2.18471      5.74470      2.46651         0.000194     -0.000964     -0.000257
      1.31414     10.60949     12.53180        -0.000880      0.000087      0.000345
      2.76231     13.58334     10.91184        -0.001002      0.001494     -0.000076
     -0.58222     12.98300      5.18271         0.002679     -0.001215      0.001141
      1.12576      5.42464      9.89376        -0.000422     -0.000175      0.000531
      0.69287      6.31221      5.75918         0.000438      0.000179     -0.000119
 -----------------------------------------------------------------------------------
    total drift:                                0.008770     -0.000012      0.000680
```

Strain 2 is ε₂ = 1%.

```
point 1
DAV:  37    -0.710896403180E+03    0.12058E-04   -0.14644E-04  4920   0.516E-02
   1 F= -.71089640E+03 E0= -.71089640E+03  d E =-.327199E-85
  in kB      -3.21004    -7.08433    -4.07471     0.42748     0.54477    -0.02628
  largest force 136.9 meV/Å
point 2
DAV:  12    -0.710917835878E+03    0.27026E-05   -0.11462E-05  3992   0.135E-02
   1 F= -.71091784E+03 E0= -.71091784E+03  d E =-.346376E-83
  in kB      -1.73775    -2.68872    -1.59512     0.23710     0.30387     0.06606
  largest force 29.7 meV/Å
point 3
DAV:  10    -0.710918215446E+03   -0.28207E-05   -0.51665E-06  3840   0.155E-02
   1 F= -.71091822E+03 E0= -.71091822E+03  d E =-.162166E-83
  in kB      -1.53283    -2.80455    -1.53532     0.21812     0.27919     0.06979
  largest force 66.4 meV/Å
point 4
DAV:  10    -0.710918414305E+03   -0.36364E-06   -0.11214E-05  3824   0.117E-02
   1 F= -.71091841E+03 E0= -.71091841E+03  d E =-.549929E-84
  in kB      -1.52445    -2.86562    -1.59960     0.20946     0.25567     0.04219
  largest force 17.4 meV/Å
point 5
DAV:  14    -0.710918314286E+03    0.87122E-07   -0.43425E-07  2816   0.309E-03
   1 F= -.71091831E+03 E0= -.71091831E+03  d E =-.572639E-84
  in kB      -1.67640    -2.72489    -1.56378     0.21752     0.25399     0.04100
  largest force 12.8 meV/Å
point 6
DAV:  14    -0.710918503388E+03   -0.17608E-08   -0.23030E-07  2816   0.246E-03
   1 F= -.71091850E+03 E0= -.71091850E+03  d E =-.157939E-83
  in kB      -1.62454    -2.71470    -1.55315     0.22586     0.25655     0.04369
  largest force 9.9 meV/Å
point 7
DAV:  14    -0.710918656050E+03   -0.55994E-06   -0.24217E-06  3000   0.642E-03
   1 F= -.71091866E+03 E0= -.71091866E+03  d E =-.962575E-83
  in kB      -1.57524    -2.77465    -1.56582     0.23172     0.25692     0.05888
  largest force 9.8 meV/Å
point 8
DAV:  14    -0.710918644498E+03    0.59954E-08   -0.36052E-07  2816   0.305E-03
   1 F= -.71091864E+03 E0= -.71091864E+03  d E =-.701469E-83
  in kB      -1.60623    -2.76415    -1.56050     0.22451     0.25412     0.04867
  largest force 15.8 meV/Å
point 9
DAV:  14    -0.710918681484E+03   -0.14465E-07   -0.23080E-07  2816   0.226E-03
   1 F= -.71091868E+03 E0= -.71091868E+03  d E =-.147345E-82
  in kB      -1.61025    -2.77210    -1.57022     0.22375     0.26616     0.05740
  largest force 6.8 meV/Å
point 10
DAV:  14    -0.710918690650E+03   -0.53944E-07   -0.33774E-07  2816   0.338E-03
   1 F= -.71091869E+03 E0= -.71091869E+03  d E =-.923844E-83
  in kB      -1.60778    -2.77927    -1.57958     0.22453     0.25912     0.05876
  largest force 9.8 meV/Å
point 11
DAV:  31    -0.710918687140E+03    0.56568E-06   -0.24213E-05  5048   0.127E-02
   1 F= -.71091869E+03 E0= -.71091869E+03  d E =-.118362E-84
  in kB      -1.57745    -2.73640    -1.53036     0.22343     0.26499     0.05799
  largest force 5.6 meV/Å
point 12
DAV:  14    -0.710918681258E+03   -0.17980E-06   -0.57241E-08  2816   0.103E-03
   1 F= -.71091868E+03 E0= -.71091868E+03  d E =-.107610E-82
  in kB      -1.61003    -2.77189    -1.57060     0.22344     0.26587     0.05737
  largest force 5.0 meV/Å
```

The last point's cell, positions and forces are:

```
  volume of cell :     1615.79
      direct lattice vectors                 reciprocal lattice vectors
     7.155076300 -0.017774000 -0.007177000     0.139841028  0.028334600  0.009698147
    -2.997831600 14.793671900  0.004854500     0.000172235  0.067629987  0.004221248
    -0.866511600 -0.951106200 15.273338500     0.000065657 -0.000008181  0.065476786

 POSITION                                       TOTAL-FORCE (eV/Angst)
 -----------------------------------------------------------------------------------
      3.92429     -0.67177     12.31792         0.000800      0.000264     -0.000471
      1.99278      0.51929      3.95929         0.000140     -0.000191     -0.000093
      2.77219      1.42055     14.44195         0.000459     -0.000492      0.000121
      0.41127     12.31587      0.07093        -0.000089      0.000084      0.000073
      1.67659     13.78427      6.07121        -0.000124     -0.000432      0.000051
     -2.08026     13.32695     10.35577        -0.000076      0.000259     -0.000244
     -0.26788     10.58482      9.54508         0.000694     -0.000258     -0.000189
     -0.08622     11.73831      7.82181         0.000486     -0.000105      0.000078
      0.51722     12.96896      2.02282        -0.000045      0.000058     -0.000479
      2.88380      0.80779      8.81482        -0.000069     -0.000105     -0.000295
      3.88541      3.14868      1.06430         0.001448      0.000889      0.000572
      2.93246      1.77321      6.99588        -0.000236     -0.000209      0.000155
      0.71838      3.48556     11.31589        -0.000006      0.001115     -0.000765
      5.83917      5.16971      2.80053        -0.000373     -0.000439      0.000067
     -0.66461      5.93340     13.23495         0.000433     -0.000154      0.000231
     -0.88942      1.18656     14.14883        -0.000805     -0.000939     -0.000716
      1.31803      4.09869      5.31889        -0.000320      0.000505     -0.000059
      3.78884      5.10777      9.53576         0.000491      0.000201      0.000055
     -0.58673      1.13471      8.93712         0.000441     -0.000239     -0.000157
     -0.59804      2.25647      7.20689         0.000007     -0.000015     -0.000052
      0.19551      2.82109      0.81575        -0.000747      0.000230     -0.000103
     -0.56145      6.46157      8.13963         0.000480     -0.000918      0.000858
     -0.36918      6.72176     15.11652         0.000100      0.000026     -0.000312
      0.38469      8.58281      4.88766        -0.000053     -0.000367      0.000265
     -2.34268     10.25996     12.93428        -0.000373     -0.000179     -0.000089
      2.54383      9.09675      1.91998        -0.000082     -0.000143     -0.000099
      4.04438     12.80715      0.03443         0.000200     -0.000011     -0.000132
      2.83344      5.41886     13.07009        -0.000484     -0.000125     -0.000037
     -1.75215     11.01159      4.44006         0.000097     -0.000184     -0.000004
      1.34715      7.94187     10.85332        -0.000035      0.000017     -0.000038
      3.44116      7.20794      7.10426         0.000470     -0.000244     -0.000256
      4.04660      7.97175      5.29810         0.000197      0.000062      0.000167
      3.08023      6.19194     14.96525        -0.000262     -0.000075     -0.000221
      3.16894     10.29417      9.44567        -0.000439     -0.000299     -0.000449
      4.17770     13.42073      1.99866         0.000066     -0.000035     -0.000128
      3.42311     11.30277      7.66898        -0.000151      0.000260     -0.000033
     -1.95199     13.50533     13.42523        -0.000882     -0.000099     -0.000709
     -2.18074      7.86574     10.70412        -0.000031     -0.000206      0.000125
      2.26032     11.09212      4.40226         0.000200     -0.000052     -0.000264
     -1.41114      8.55720      2.33075         0.000199     -0.000243     -0.000091
      1.95805     -0.09834      1.89641        -0.000005     -0.000000      0.000100
      1.00906     -0.47688      8.40110         0.000244      0.000049     -0.000014
      1.84918     12.97408      8.08439         0.000623      0.001145      0.000763
      4.42346     -0.19902     14.42950        -0.000536     -0.000261     -0.000679
      5.73751      4.51688      0.75638        -0.000035      0.001199      0.000405
      4.70481      5.29439      7.53733        -0.000247      0.000175     -0.000161
      1.38129      3.39494      7.42561         0.000255     -0.000368     -0.000057
      0.88347      4.23687     13.37393        -0.000207     -0.000426     -0.000137
      1.58926      7.97652     15.05766         0.000075     -0.000305      0.000153
      1.31467      9.03676      8.92211        -0.000432     -0.000956      0.000416
     -1.40864      9.46784      5.98667        -0.000376      0.000408     -0.000377
     -2.41896     10.14341     15.08767         0.000362      0.000293      0.000287
      5.67490      1.57502      3.91950         0.000007      0.000017     -0.000077
      4.40803      2.61014     11.48115        -0.000524     -0.000555      0.000676
      2.20635      5.76394      2.47060         0.000120     -0.000072     -0.000470
      1.34945     10.72645     12.54692         0.000518     -0.000352     -0.000115
      2.80628     13.73472     10.92323         0.000589     -0.001078      0.000123
     -0.59251     13.06444      5.16653        -0.001258      0.004599      0.001415
      1.14967      5.53285      9.89993        -0.000858     -0.000048      0.001731
      0.69736      6.39315      5.79179        -0.000039     -0.000676     -0.000313
 -----------------------------------------------------------------------------------
    total drift:                               -0.001950     -0.011326     -0.007626
```

Strain 2 reversed is ε₂ = −1%.

```
point 1
DAV:  18    -0.710892104437E+03   -0.68847E-06   -0.33047E-06  3096   0.101E-02
   1 F= -.71089210E+03 E0= -.71089210E+03  d E =-.176266-101
  in kB       2.50545     6.73132     3.38812    -0.57961    -0.56849     0.03201
  largest force 155.6 meV/Å
point 2
DAV:  13    -0.710914375135E+03    0.24653E-05   -0.16293E-05  5024   0.208E-02
   1 F= -.71091438E+03 E0= -.71091438E+03  d E =-.225278E-88
  in kB       0.91181     1.93674     0.74076    -0.42861    -0.25524    -0.09475
  largest force 24.6 meV/Å
point 3
DAV:  10    -0.710914614290E+03    0.71566E-07   -0.13506E-05  5472   0.220E-02
   1 F= -.71091461E+03 E0= -.71091461E+03  d E =-.682700E-87
  in kB       0.74374     2.05805     0.73995    -0.32591    -0.27169    -0.05379
  largest force 65.6 meV/Å
point 4
DAV:  14    -0.710914565859E+03    0.75441E-06   -0.26304E-06  3160   0.632E-03
   1 F= -.71091457E+03 E0= -.71091457E+03  d E =-.778431E-87
  in kB       0.59282     2.07516     0.74718    -0.26915    -0.29469    -0.07120
  largest force 18.8 meV/Å
point 5
DAV:  14    -0.710914702530E+03    0.15844E-06   -0.89145E-07  2816   0.434E-03
   1 F= -.71091470E+03 E0= -.71091470E+03  d E =-.337542E-82
  in kB       0.83608     2.12106     0.83539    -0.34924    -0.24183    -0.08663
  largest force 13.3 meV/Å
point 6
DAV:  14    -0.710915275120E+03   -0.63592E-07   -0.63543E-07  2816   0.351E-03
   1 F= -.71091528E+03 E0= -.71091528E+03  d E =-.324523E-82
  in kB       0.79382     2.05969     0.78626    -0.32566    -0.28363    -0.07043
  largest force 5.5 meV/Å
point 7
DAV:  14    -0.710915303334E+03   -0.53027E-07   -0.40501E-07  2816   0.338E-03
   1 F= -.71091530E+03 E0= -.71091530E+03  d E =-.205638E-81
  in kB       0.73344     2.04258     0.75235    -0.32934    -0.25881    -0.07184
  largest force 6.8 meV/Å
point 8
DAV:  20    -0.710915283850E+03   -0.16055E-06   -0.40740E-06  3416   0.949E-03
   1 F= -.71091528E+03 E0= -.71091528E+03  d E =-.265309E-91
  in kB       0.76755     2.03861     0.75872    -0.32381    -0.28816    -0.06846
  largest force 5.3 meV/Å
point 9
DAV:  14    -0.710915350993E+03    0.69995E-08   -0.24813E-07  2816   0.296E-03
   1 F= -.71091535E+03 E0= -.71091535E+03  d E =-.984145E-85
  in kB       0.75865     2.09314     0.77076    -0.32671    -0.27216    -0.06164
  largest force 4.7 meV/Å
point 10
DAV:  14    -0.710915350411E+03   -0.10000E-06   -0.11945E-06  2928   0.417E-03
   1 F= -.71091535E+03 E0= -.71091535E+03  d E =-.413208E-82
  in kB       0.76747     2.10873     0.77833    -0.32298    -0.26560    -0.06099
  largest force 13.6 meV/Å
point 11
DAV:  14    -0.710915307410E+03   -0.28173E-07   -0.42607E-07  2816   0.314E-03
   1 F= -.71091531E+03 E0= -.71091531E+03  d E =-.969530E-82
  in kB       0.77683     2.09161     0.77917    -0.31715    -0.26928    -0.07029
  largest force 13.1 meV/Å
point 12
DAV:  14    -0.710915360784E+03    0.38903E-06   -0.43351E-06  3232   0.529E-03
   1 F= -.71091536E+03 E0= -.71091536E+03  d E =-.869423E-81
  in kB       0.77532     2.07487     0.77959    -0.32972    -0.27107    -0.06312
  largest force 4.2 meV/Å
point 13
DAV:  14    -0.710915361146E+03   -0.19209E-08   -0.13983E-08  2816   0.554E-04
   1 F= -.71091536E+03 E0= -.71091536E+03  d E =-.189773E-80
  in kB       0.77963     2.07630     0.78192    -0.32871    -0.27174    -0.06367
  largest force 1.9 meV/Å
```

The last point's cell, positions and forces are:

```
  volume of cell :     1583.79
      direct lattice vectors                 reciprocal lattice vectors
     7.155076300 -0.017422000 -0.007177000     0.139841028  0.028907016  0.009698147
    -2.997831600 14.500727900  0.004854500     0.000172234  0.068996249  0.004221247
    -0.866511600 -0.932272400 15.273338500     0.000065657 -0.000008346  0.065476786

 POSITION                                       TOTAL-FORCE (eV/Angst)
 -----------------------------------------------------------------------------------
      3.94052     -0.67264     12.31887        -0.000289     -0.000394      0.000171
      2.00561      0.58720      3.92481         0.000016     -0.000925      0.000337
      2.77934      1.39700     14.44282        -0.000347      0.000195     -0.000169
      0.42213     12.05748      0.06331         0.000200     -0.000018     -0.000235
      1.69391     13.56136      6.09374        -0.000548     -0.000231     -0.000299
     -2.05759     13.03767     10.37594        -0.000137     -0.000067     -0.000041
     -0.26495     10.35054      9.54669        -0.000428      0.000073     -0.000139
     -0.08595     11.50129      7.82191         0.000133      0.000334      0.000656
      0.51869     12.71221      2.01425         0.000230     -0.000018      0.000289
      2.89250      0.81098      8.82396         0.000223     -0.000073     -0.000057
      3.87987      3.08674      1.07337        -0.000268      0.000205      0.000154
      2.94263      1.73319      6.98290        -0.000068     -0.000375     -0.000573
      0.75350      3.32357     11.35103         0.000255     -0.000556     -0.000000
      5.80709      5.10313      2.83264         0.000084      0.000188      0.000486
     -0.65540      5.78484     13.24422        -0.000225      0.000347     -0.000666
     -0.88344      1.17480     14.17583         0.000417      0.000192      0.000168
      1.29260      3.99684      5.26505         0.000156      0.000460      0.000262
      3.78103      4.94492      9.50042         0.000378     -0.000005      0.000652
     -0.58377      1.11071      8.93487        -0.000016      0.000056      0.000203
     -0.59563      2.18641      7.17787        -0.000482      0.000235     -0.000093
      0.19380      2.78060      0.84606         0.000337     -0.000545      0.000275
     -0.57110      6.31012      8.12533        -0.000195      0.000210      0.000538
     -0.37848      6.58294     15.12498        -0.000291      0.000105      0.000204
      0.36395      8.47544      4.89707        -0.000348      0.000147     -0.000353
     -2.34127     10.02028     12.92718         0.000251      0.000139     -0.000240
      2.52751      8.96804      1.92345        -0.000082      0.000206      0.000211
      4.04940     12.54995      0.02359        -0.000261      0.000068     -0.000054
      2.85174      5.32540     13.07601         0.000128     -0.000151      0.000135
     -1.79459     10.87288      4.45952        -0.000277     -0.000072     -0.000553
      1.35217      7.72534     10.85544         0.000020     -0.000308     -0.000147
      3.42549      7.04307      7.07909        -0.000038     -0.000005     -0.000092
      4.02713      7.81368      5.27447         0.000135      0.000100      0.000343
      3.08270      6.09804     14.97306         0.000313     -0.000201      0.000371
      3.17261     10.07656      9.46009         0.000545      0.000118      0.000024
      4.17948     13.17038      1.98509         0.000028     -0.000267      0.000263
      3.42678     11.08246      7.68215         0.000049      0.000123      0.000419
     -1.94145     13.24609     13.42042         0.000619     -0.000057      0.000566
     -2.17546      7.66294     10.69820        -0.000275     -0.000204      0.000500
      2.25317     10.92262      4.40341        -0.000481     -0.000103     -0.000690
     -1.42240      8.43283      2.34700        -0.000049     -0.000301     -0.000607
      1.96314     -0.05922      1.87218         0.000199      0.000465      0.000443
      1.02959     -0.49170      8.41326        -0.000081      0.000540     -0.000152
      1.84390     12.74176      8.10565         0.000201      0.000065     -0.000438
      4.43137     -0.21949     14.43650         0.000198      0.000145      0.000098
      5.72485      4.46491      0.78305         0.000336      0.000026     -0.000660
      4.70199      5.13842      7.50857         0.000484     -0.000074     -0.000219
      1.37288      3.33534      7.38276        -0.000294     -0.000966     -0.000136
      0.92274      4.11635     13.39467        -0.000441     -0.000796      0.000442
      1.56688      7.85983     15.06396        -0.000140      0.000466      0.000070
      1.32503      8.81564      8.92346         0.000266      0.001206      0.000521
     -1.44881      9.31796      5.99171         0.000414      0.000484     -0.000059
     -2.41069      9.90725     15.07862        -0.000276     -0.000256     -0.000125
      5.66825      1.57744      3.90046         0.000073      0.000012     -0.000175
      4.45514      2.56500     11.51877        -0.000388     -0.000366      0.000074
      2.19341      5.66202      2.47137        -0.000195      0.000242      0.000924
      1.34735     10.48268     12.54115         0.000121      0.000107     -0.000576
      2.82155     13.42942     10.92656        -0.000205      0.001551     -0.001141
     -0.57569     12.88134      5.18918        -0.000240     -0.001052      0.000475
      1.11889      5.33478      9.88145        -0.000351      0.000265     -0.000055
      0.67208      6.27965      5.76460         0.000908     -0.000690     -0.001528
 -----------------------------------------------------------------------------------
    total drift:                                0.003224      0.012381      0.004256
```

Strain 3 is ε₃ = 1%.

```
point 1
DAV:  20    -0.710868896736E+03    0.95635E-06   -0.13462E-06  2976   0.817E-03
   1 F= -.71086890E+03 E0= -.71086890E+03  d E =-.227994E-77
  in kB      -2.63366    -4.10297   -12.57909    -0.34844    -0.17568    -0.10742
  largest force 317.2 meV/Å
point 2
DAV:  12    -0.710918434174E+03    0.88879E-06   -0.67337E-06  3680   0.115E-02
   1 F= -.71091843E+03 E0= -.71091843E+03  d E =-.453517E-75
  in kB      -1.50174    -1.48960    -2.45848    -0.12512     0.03107    -0.13833
  largest force 16.9 meV/Å
point 3
DAV:   8    -0.710918987730E+03   -0.23684E-05   -0.15239E-05  4664   0.140E-02
   1 F= -.71091899E+03 E0= -.71091899E+03  d E =-.871594E-74
  in kB      -1.50096    -1.58486    -2.75037    -0.09919    -0.03007    -0.08980
  largest force 10.1 meV/Å
point 4
DAV:   9    -0.710919158073E+03   -0.77752E-06   -0.45552E-06  3440   0.995E-03
   1 F= -.71091916E+03 E0= -.71091916E+03  d E =-.181071E-73
  in kB      -1.49327    -1.54756    -2.76042    -0.11120    -0.03137    -0.09524
  largest force 14.4 meV/Å
point 5
DAV:  14    -0.710919155716E+03    0.46479E-07   -0.20408E-07  2816   0.246E-03
   1 F= -.71091916E+03 E0= -.71091916E+03  d E =-.107783E-73
  in kB      -1.52525    -1.54100    -2.72273    -0.11091    -0.04405    -0.12055
  largest force 5.7 meV/Å
point 6
DAV:  14    -0.710919228854E+03   -0.57626E-08   -0.22113E-07  2816   0.189E-03
   1 F= -.71091923E+03 E0= -.71091923E+03  d E =-.367319E-73
  in kB      -1.52593    -1.52271    -2.66755    -0.10199    -0.03885    -0.10416
  largest force 4.2 meV/Å
point 7
DAV:  14    -0.710919242876E+03    0.73211E-07   -0.17636E-07  2816   0.228E-03
   1 F= -.71091924E+03 E0= -.71091924E+03  d E =-.917985E-73
  in kB      -1.50753    -1.52776    -2.65197    -0.10299    -0.03549    -0.09370
  largest force 2.1 meV/Å
point 8
DAV:  14    -0.710919242914E+03   -0.20664E-08   -0.12652E-08  2816   0.467E-04
   1 F= -.71091924E+03 E0= -.71091924E+03  d E =-.111668E-72
  in kB      -1.50841    -1.52919    -2.65352    -0.10325    -0.03561    -0.09381
  largest force 2.0 meV/Å
```

The last point's cell, positions and forces are:

```
  volume of cell :     1615.79
      direct lattice vectors                 reciprocal lattice vectors
     7.155076300 -0.017598000 -0.007248800     0.139841028  0.028617946  0.009602126
    -2.997831600 14.647199900  0.004903000     0.000172234  0.068306287  0.004179453
    -0.866511600 -0.941689300 15.426071900     0.000065657 -0.000008263  0.064828501

 POSITION                                       TOTAL-FORCE (eV/Angst)
 -----------------------------------------------------------------------------------
      3.93427     -0.66769     12.44526        -0.000637     -0.000172     -0.000213
      2.03598      0.52416      3.95275        -0.000206      0.000177      0.000576
      2.78070      1.41678     14.58032        -0.000256     -0.000151      0.000326
      0.41419     12.15630      0.05923        -0.000168     -0.000177     -0.000465
      1.68833     13.66355      6.15014         0.000260      0.000189      0.000158
     -2.06954     13.19893     10.47829        -0.000587      0.000125     -0.000258
     -0.27114     10.48415      9.63467        -0.000130     -0.000592      0.000118
     -0.09372     11.63126      7.90695        -0.000122     -0.000010      0.000302
      0.52309     12.79002      2.01659        -0.000142      0.000014      0.000432
      2.87970      0.80854      8.88964         0.000202     -0.000095      0.000157
      3.90091      3.11563      1.05682        -0.000226     -0.000266      0.000462
      2.91299      1.73534      7.04984        -0.000014     -0.000285     -0.000661
      0.71904      3.44059     11.45678         0.000520     -0.000765      0.000107
      5.84761      5.12063      2.81068         0.000142      0.000324      0.000269
     -0.65720      5.90424     13.38471        -0.000698     -0.000675     -0.000396
     -0.88207      1.18471     14.28606         0.000094     -0.000066     -0.000169
      1.27268      4.03228      5.35653        -0.000357      0.000417     -0.000446
      3.77208      5.05025      9.61819         0.001104      0.000034      0.001077
     -0.59101      1.14224      9.04514         0.000204      0.000463      0.000611
     -0.61183      2.22621      7.29174        -0.000700      0.000062      0.000275
      0.20794      2.79578      0.80446         0.000392      0.000520      0.000171
     -0.56873      6.38470      8.20966         0.000041      0.000581     -0.000068
     -0.37270      6.66384     15.28001        -0.000138     -0.000681      0.000419
      0.37632      8.51846      4.95024         0.000166      0.000094      0.000413
     -2.35577     10.13817     13.06807         0.000214      0.000376     -0.000555
      2.53944      9.01148      1.95300        -0.000075     -0.000144      0.000401
      4.05092     12.68231      0.02806         0.000126     -0.000091     -0.000464
      2.84123      5.40361     13.21311         0.000238      0.000170     -0.000165
     -1.76996     10.93431      4.50997        -0.000120      0.000070     -0.000023
      1.32562      7.84808     10.95190        -0.000273     -0.000387      0.000355
      3.42681      7.13038      7.16048         0.000094     -0.000304      0.000226
      4.04961      7.87152      5.35046         0.000128     -0.000386     -0.000497
      3.07863      6.13990     15.12513         0.000276      0.000437      0.000238
      3.16235     10.18747      9.54418         0.000182     -0.000055      0.000192
      4.19292     13.28537      1.99503        -0.000144      0.000291      0.000313
      3.41921     11.18675      7.76252         0.000083     -0.000040     -0.000003
     -1.94167     13.36685     13.55677         0.000097      0.000237     -0.000029
     -2.17772      7.77999     10.80562         0.000024     -0.000153      0.000048
      2.26386     10.99554      4.45017        -0.000147     -0.000119     -0.000024
     -1.39935      8.50322      2.37113         0.000425      0.000297     -0.000480
      1.98932     -0.10771      1.89383        -0.000085     -0.000119     -0.000515
      0.99869     -0.47936      8.51174         0.000200      0.000774      0.000409
      1.84531     12.86201      8.17022        -0.000428     -0.000520      0.000315
      4.43118     -0.20210     14.56059         0.000402      0.000289      0.000069
      5.74897      4.48910      0.75779         0.000162     -0.000174     -0.000155
      4.69009      5.22188      7.61955        -0.000048     -0.000479     -0.000492
      1.36970      3.36232      7.47446        -0.000654     -0.000830      0.000148
      0.89659      4.21078     13.50870         0.000106      0.000573      0.000302
      1.58492      7.92151     15.24120        -0.000385     -0.000185      0.000243
      1.30777      8.93414      9.01636         0.000162      0.000796     -0.000180
     -1.42372      9.38471      6.04982        -0.000197      0.000160      0.000178
     -2.42888     10.01354     15.22081         0.000034     -0.000103     -0.000029
      5.71386      1.57835      3.96274         0.000573     -0.000060     -0.000224
      4.40648      2.59988     11.60843        -0.000549     -0.000771     -0.000025
      2.21171      5.68909      2.50581        -0.000311      0.001049      0.000237
      1.34091     10.59950     12.66964        -0.000160      0.000083     -0.000493
      2.82169     13.59410     11.05959        -0.001030      0.001435     -0.000972
     -0.56561     12.95862      5.22365         0.000823     -0.000712     -0.001056
      1.12139      5.44666      9.98512         0.001124     -0.000628     -0.000473
      0.67335      6.32630      5.84067         0.000386      0.000160     -0.000015
 -----------------------------------------------------------------------------------
    total drift:                                0.007623     -0.007880     -0.002945
```

Strain 3 reversed is ε₃ = −1%.

```
point 1
DAV:  18    -0.710863497006E+03   -0.12032E-05   -0.18513E-06  3016   0.727E-03
   1 F= -.71086350E+03 E0= -.71086350E+03  d E =-.442001E-14
  in kB       1.68699     3.47538    12.59458     0.29832     0.20576     0.12895
  largest force 349.9 meV/Å
point 2
DAV:  12    -0.710913685855E+03   -0.48745E-06   -0.15970E-05  4504   0.103E-02
   1 F= -.71091369E+03 E0= -.71091369E+03  d E =-.221687E-98
  in kB       0.42443     0.60692     2.23774     0.08012     0.06541     0.21228
  largest force 44.9 meV/Å
point 3
DAV:  12    -0.710910422003E+03    0.53641E-06   -0.51619E-06  3712   0.102E-02
   1 F= -.71091042E+03 E0= -.71091042E+03  d E =-.172139E-94
  in kB       0.74775     0.84897     1.52172    -0.09902    -0.10573     0.08356
  largest force 90.5 meV/Å
point 4
DAV:  12    -0.710915850540E+03    0.16948E-05   -0.36180E-06  3280   0.818E-03
   1 F= -.71091585E+03 E0= -.71091585E+03  d E =-.122863E-91
  in kB       0.52377     0.79757     2.05240     0.05098     0.06534     0.12485
  largest force 16.8 meV/Å
point 5
DAV:  14    -0.710915607168E+03   -0.23720E-08   -0.90305E-07  2816   0.437E-03
   1 F= -.71091561E+03 E0= -.71091561E+03  d E =-.275569E-91
  in kB       0.58829     0.72197     1.91017    -0.00725     0.07930     0.11294
  largest force 16.4 meV/Å
point 6
DAV:  14    -0.710915960482E+03   -0.54555E-07   -0.48757E-07  2816   0.324E-03
   1 F= -.71091596E+03 E0= -.71091596E+03  d E =-.561381E-91
  in kB       0.55948     0.77901     2.04225     0.03499     0.04732     0.13356
  largest force 14.4 meV/Å
point 7
DAV:  14    -0.710916020881E+03   -0.23356E-07   -0.34760E-07  2816   0.252E-03
   1 F= -.71091602E+03 E0= -.71091602E+03  d E =-.435128E-91
  in kB       0.56759     0.78330     2.00063     0.02470     0.01953     0.13691
  largest force 9.9 meV/Å
point 8
DAV:  14    -0.710916102115E+03    0.64465E-08   -0.12754E-07  2816   0.183E-03
   1 F= -.71091610E+03 E0= -.71091610E+03  d E =-.369691E-91
  in kB       0.57363     0.77302     1.95795     0.02229     0.05726     0.13177
  largest force 6.3 meV/Å
point 9
DAV:  14    -0.710916130292E+03   -0.24156E-08   -0.17524E-07  2816   0.193E-03
   1 F= -.71091613E+03 E0= -.71091613E+03  d E =-.436765E-91
  in kB       0.57503     0.77964     1.95538     0.02075     0.05774     0.12621
  largest force 3.4 meV/Å
point 10
DAV:  14    -0.710916130340E+03   -0.13824E-08   -0.12911E-08  2816   0.440E-04
   1 F= -.71091613E+03 E0= -.71091613E+03  d E =-.444062E-91
  in kB       0.57319     0.77794     1.95388     0.02081     0.05762     0.12621
  largest force 3.7 meV/Å
```

The last point's cell, positions and forces are:

```
  volume of cell :     1583.79
      direct lattice vectors                 reciprocal lattice vectors
     7.155076300 -0.017598000 -0.007105200     0.139841028  0.028617946  0.009796108
    -2.997831600 14.647199900  0.004806000     0.000172234  0.068306287  0.004263886
    -0.866511600 -0.941689300 15.120605100     0.000065657 -0.000008263  0.066138167

 POSITION                                       TOTAL-FORCE (eV/Angst)
 -----------------------------------------------------------------------------------
      3.93117     -0.67662     12.19479         0.000500      0.000031     -0.000087
      1.97089      0.58605      3.92772        -0.000311     -0.000373     -0.000361
      2.77302      1.40852     14.30212         0.000218      0.000352      0.000415
      0.41559     12.20788      0.07647         0.000100     -0.000384      0.000314
      1.67857     13.68186      6.01149        -0.000342     -0.000356      0.000151
     -2.06874     13.15626     10.25484         0.000087      0.000344     -0.000322
     -0.26403     10.44995      9.45357         0.000031      0.000408     -0.000271
     -0.08017     11.60756      7.73380         0.000179     -0.000014      0.000004
      0.51615     12.88707      2.01949        -0.000637     -0.000005     -0.000458
      2.89252      0.79993      8.74888        -0.000101      0.000102     -0.000525
      3.87206      3.13182      1.07611        -0.000263     -0.000410     -0.000243
      2.95646      1.76464      6.93086         0.000040     -0.000152      0.000374
      0.75142      3.37192     11.21317         0.000138      0.000563      0.000116
      5.80728      5.15464      2.82034         0.000030     -0.000314     -0.000429
     -0.65706      5.82237     13.09493        -0.000392      0.000064     -0.000006
     -0.88850      1.17721     14.03649        -0.000031     -0.000159     -0.000048
      1.33455      4.05686      5.23136         0.000230     -0.000000      0.000266
      3.78941      5.00455      9.41579         0.000289     -0.000289     -0.000132
     -0.58069      1.09450      8.83097        -0.000037      0.000384     -0.000364
     -0.58657      2.21217      7.09970        -0.000008     -0.000283      0.000329
      0.18800      2.80761      0.85434        -0.000271      0.000183     -0.000152
     -0.56789      6.38640      8.05274         0.000002     -0.000206      0.000748
     -0.37038      6.65021     14.96088         0.000148     -0.000420     -0.000131
      0.37298      8.53567      4.83255         0.000143     -0.000227     -0.000036
     -2.33446     10.13885     12.79716        -0.000251     -0.000156      0.000231
      2.53684      9.05516      1.89304         0.000591     -0.000707     -0.000671
      4.04058     12.67777      0.03386        -0.000177     -0.000445      0.000310
      2.84889      5.34658     12.93230        -0.000121     -0.000033     -0.000142
     -1.77583     10.94811      4.38755        -0.000184     -0.000243     -0.000298
      1.37022      7.82101     10.75558         0.000026      0.000373     -0.000147
      3.43813      7.11944      7.01966        -0.000052     -0.000051     -0.000346
      4.02379      7.91264      5.21997        -0.000060     -0.000087      0.000052
      3.08846      6.15410     14.81256        -0.000176      0.000228     -0.000124
      3.17617     10.18214      9.35801        -0.000421     -0.000113     -0.000042
      4.16897     13.31089      1.99135         0.000209      0.000591     -0.000698
      3.42892     11.19639      7.58485         0.000004     -0.000226      0.000147
     -1.94934     13.38230     13.29338        -0.000087      0.000104     -0.000173
     -2.18601      7.74847     10.59748         0.000083     -0.000146     -0.000023
      2.24784     11.01867      4.35647        -0.000158      0.000122     -0.000185
     -1.43095      8.48597      2.30498        -0.000016     -0.000040      0.000023
      1.93963     -0.05036      1.87235         0.000229      0.000246      0.001267
      1.03626     -0.49984      8.30292         0.000011     -0.000227      0.000078
      1.84664     12.85341      8.01595        -0.000029      0.000047     -0.000026
      4.42337     -0.21060     14.30793        -0.000674     -0.000085     -0.000168
      5.72521      4.49937      0.77770        -0.000115     -0.000290      0.000464
      4.71215      5.20921      7.42630         0.000121      0.000351      0.000050
      1.38070      3.36266      7.33887         0.000254      0.000485     -0.000507
      0.91397      4.14987     13.26157        -0.000625     -0.000196     -0.000199
      1.57776      7.92135     14.88313        -0.000636      0.000301      0.000342
      1.32909      8.91712      8.82621         0.000017     -0.000257      0.000066
     -1.43290      9.39855      5.92635         0.000206      0.000003      0.000082
     -2.40933     10.03444     14.94923         0.000265      0.000437     -0.000374
      5.63635      1.57911      3.85908        -0.001388     -0.000164     -0.000132
      4.45436      2.57404     11.38647         0.000845      0.000147     -0.001179
      2.19649      5.73950      2.43987        -0.000866     -0.000453     -0.000155
      1.35244     10.60976     12.41857         0.000001     -0.000251      0.000047
      2.81106     13.56775     10.80201         0.000408      0.000366     -0.000433
     -0.61104     12.99166      5.13165        -0.000364     -0.000334      0.000442
      1.13330      5.42348      9.79769         0.003306      0.001717     -0.000151
      0.69392      6.34118      5.71164         0.000079      0.000150      0.003418
 -----------------------------------------------------------------------------------
    total drift:                                0.005524      0.003132      0.008731
```

Strain 4 is ε₄ = 1.5%.

```
point 1
DAV:  20    -0.710882943874E+03   -0.23079E-07   -0.71458E-06  3816   0.104E-02
   1 F= -.71088294E+03 E0= -.71088294E+03  d E =-.250878E-91
  in kB      -0.65860     0.51422    -0.55586    -0.02955    -6.17350    -0.42840
  largest force 221.6 meV/Å
point 2
DAV:  11    -0.710917612091E+03   -0.21038E-05   -0.26339E-05  5624   0.160E-02
   1 F= -.71091761E+03 E0= -.71091761E+03  d E =-.387184E-83
  in kB      -0.60065     0.00071    -0.36843    -0.10433    -1.06819    -0.04595
  largest force 39.2 meV/Å
point 3
DAV:  12    -0.710918359087E+03   -0.78134E-06   -0.61585E-06  3768   0.834E-03
   1 F= -.71091836E+03 E0= -.71091836E+03  d E =-.229887E-83
  in kB      -0.43134     0.07941    -0.34693    -0.08887    -1.33305    -0.03615
  largest force 17.3 meV/Å
point 4
DAV:   9    -0.710918539792E+03   -0.14591E-05   -0.99011E-06  4392   0.111E-02
   1 F= -.71091854E+03 E0= -.71091854E+03  d E =-.358637E-83
  in kB      -0.48005     0.05166    -0.47216    -0.07069    -1.45248    -0.07228
  largest force 24.0 meV/Å
point 5
DAV:  14    -0.710918497284E+03   -0.56723E-07   -0.12163E-06  2840   0.517E-03
   1 F= -.71091850E+03 E0= -.71091850E+03  d E =-.788870E-81
  in kB      -0.45037     0.05113    -0.46191    -0.08755    -1.42117    -0.03877
  largest force 19.5 meV/Å
point 6
DAV:  14    -0.710918659518E+03   -0.30153E-06   -0.18082E-06  2936   0.658E-03
   1 F= -.71091866E+03 E0= -.71091866E+03  d E =-.312823E-80
  in kB      -0.45042    -0.00778    -0.44985    -0.11520    -1.32306    -0.03666
  largest force 13.5 meV/Å
point 7
DAV:  14    -0.710918893278E+03    0.84110E-08   -0.26505E-07  2816   0.298E-03
   1 F= -.71091889E+03 E0= -.71091889E+03  d E =-.313123E-80
  in kB      -0.46571     0.01021    -0.42844    -0.09603    -1.34652    -0.04950
  largest force 7.1 meV/Å
point 8
DAV:  24    -0.710918891680E+03    0.69347E-06   -0.94266E-07  2816   0.654E-03
   1 F= -.71091889E+03 E0= -.71091889E+03  d E =-.252666E-83
  in kB      -0.46853     0.00861    -0.43127    -0.09627    -1.34620    -0.04850
  largest force 4.5 meV/Å
point 9
DAV:  14    -0.710918944190E+03    0.45809E-07   -0.26933E-07  2816   0.236E-03
   1 F= -.71091894E+03 E0= -.71091894E+03  d E =-.113831E-80
  in kB      -0.45526     0.01445    -0.45351    -0.09982    -1.35354    -0.06767
  largest force 4.0 meV/Å
point 10
DAV:  14    -0.710918955180E+03   -0.48254E-07   -0.25670E-07  2816   0.246E-03
   1 F= -.71091896E+03 E0= -.71091896E+03  d E =-.198990E-80
  in kB      -0.47006     0.01911    -0.48143    -0.09562    -1.37928    -0.07817
  largest force 7.3 meV/Å
point 11
DAV:  14    -0.710918960089E+03   -0.98662E-08   -0.20134E-07  2816   0.292E-03
   1 F= -.71091896E+03 E0= -.71091896E+03  d E =-.910393E-80
  in kB      -0.46451     0.02458    -0.46797    -0.09526    -1.37324    -0.06643
  largest force 2.6 meV/Å
point 12
DAV:  14    -0.710918960036E+03    0.23283E-09   -0.12824E-08  2816   0.444E-04
   1 F= -.71091896E+03 E0= -.71091896E+03  d E =-.144001E-79
  in kB      -0.46255     0.02619    -0.46611    -0.09523    -1.37327    -0.06647
  largest force 2.2 meV/Å
```

The last point's cell, positions and forces are:

```
  volume of cell :     1599.70
      direct lattice vectors                 reciprocal lattice vectors
     7.155076300 -0.017651800 -0.007309000     0.139841027  0.028546815  0.009484046
    -2.997831600 14.647236300  0.114708500     0.000172234  0.068278468  0.003709159
    -0.866511600 -0.827139300 15.266275800     0.000065657 -0.000499367  0.065480531

 POSITION                                       TOTAL-FORCE (eV/Angst)
 -----------------------------------------------------------------------------------
      3.94011     -0.56833     12.32076        -0.000321     -0.000135      0.000102
      1.99789      0.60217      3.91489        -0.000766     -0.000291     -0.000399
      2.77986      1.51553     14.44564         0.000345      0.000536      0.000255
      0.41809     12.20982      0.16098         0.000262      0.000077     -0.000230
      1.68891     13.72939      6.15967        -0.001000      0.000706      0.000467
     -2.07679     13.20410     10.46864        -0.001310     -0.000816     -0.000647
     -0.27125     10.52982      9.61504         0.000460      0.000086      0.000089
     -0.08879     11.68920      7.89552         0.000083      0.000262     -0.000128
      0.52336     12.88488      2.10498         0.000002     -0.000136     -0.000131
      2.89743      0.84440      8.82390         0.000021      0.000058     -0.000223
      3.88243      3.10537      1.08134        -0.000046     -0.000477     -0.000371
      2.92458      1.80286      7.00035        -0.000014      0.000571      0.000397
      0.73822      3.48622     11.38517        -0.000087     -0.000928      0.000948
      5.81792      5.11789      2.84605         0.000532      0.000069     -0.000331
     -0.65819      5.94122     13.29616        -0.000710     -0.000009      0.000289
     -0.88638      1.29060     14.17511        -0.000453     -0.000679      0.000092
      1.29170      4.10607      5.33569         0.000051     -0.000117     -0.000334
      3.77057      5.12687      9.57326        -0.000595      0.000007      0.000008
     -0.57225      1.17493      8.97736        -0.000053      0.000302     -0.000048
     -0.60577      2.29352      7.24489         0.000176     -0.000267      0.000153
      0.19152      2.79426      0.85140         0.000173      0.000280      0.000037
     -0.56952      6.45940      8.17871         0.000345      0.000014     -0.000557
     -0.37249      6.73640     15.17678        -0.000081     -0.000753     -0.000672
      0.38237      8.59363      4.94934        -0.000235      0.000135     -0.000334
     -2.34570     10.24705     13.03112        -0.000119     -0.000147      0.000077
      2.53289      9.01198      1.98269         0.000307     -0.000647      0.000135
      4.04729     12.68748      0.12896        -0.000215      0.000288      0.000173
      2.84813      5.46741     13.11830         0.000591      0.000058     -0.000107
     -1.76444     10.99696      4.50355        -0.000274     -0.000089     -0.000320
      1.32991      7.90608     10.92904         0.000081      0.000124      0.000210
      3.43124      7.19388      7.13484        -0.000198     -0.000313      0.000085
      4.04521      7.95503      5.33091         0.000148      0.000313     -0.000205
      3.08438      6.24377     15.01357        -0.000429      0.000191     -0.000412
      3.16555     10.24026      9.52401        -0.000477     -0.000146      0.000512
      4.17786     13.32429      2.08588         0.000005     -0.000368      0.000003
      3.42362     11.24583      7.74621         0.000321      0.000104     -0.000487
     -1.94588     13.49779     13.51753         0.000018      0.000043     -0.000811
     -2.17704      7.84653     10.78982        -0.000033      0.000083     -0.000079
      2.26962     11.06325      4.44450        -0.000201      0.000227      0.000087
     -1.41825      8.48764      2.40789         0.000830      0.000488     -0.000219
      1.95525     -0.04166      1.86063         0.000745      0.000666     -0.000241
      1.01806     -0.43632      8.41337         0.000844      0.000878      0.000117
      1.85176     12.91468      8.17230         0.001179     -0.001730      0.000213
      4.42972     -0.10620     14.43843         0.000299     -0.000256     -0.000398
      5.72837      4.48512      0.79353        -0.000974     -0.000696      0.000559
      4.69643      5.28914      7.57869         0.000343     -0.000375      0.000610
      1.37816      3.42080      7.44614         0.000358      0.000389      0.000342
      0.91314      4.26452     13.43368         0.001114      0.001922     -0.000186
      1.57344      8.01160     15.11443        -0.001315      0.000484      0.000687
      1.31221      8.98877      8.99271        -0.000138     -0.000894     -0.000799
     -1.42400      9.45158      6.04548        -0.000022     -0.000037      0.000109
     -2.40948     10.15206     15.18470         0.000301      0.000708      0.000187
      5.68877      1.62303      3.93935         0.000441     -0.000080      0.000284
      4.43421      2.67358     11.51237         0.000565      0.000275      0.000095
      2.20042      5.68593      2.50212         0.000111     -0.000534     -0.000096
      1.33871     10.69612     12.61801         0.000118     -0.000497      0.000380
      2.82082     13.66076     11.04455        -0.000291     -0.000454      0.000777
     -0.57435     13.01989      5.25266        -0.000511      0.000751     -0.000629
      1.11713      5.51311      9.93712        -0.000859      0.000648      0.000764
      0.69101      6.39745      5.81977         0.000556      0.000127      0.000151
 -----------------------------------------------------------------------------------
    total drift:                                0.006452      0.004408      0.000686
```

Strain 4 reversed is ε₄ = −1.5%.

```
point 1
DAV:  16    -0.710883367024E+03   -0.33344E-06   -0.12456E-05  4336   0.124E-02
   1 F= -.71088337E+03 E0= -.71088337E+03  d E =-.363518E-96
  in kB      -0.57317    -1.48843    -0.34850    -0.03302     6.10599     0.45098
  largest force 214.0 meV/Å
point 2
DAV:  12    -0.710915393031E+03   -0.79714E-06   -0.14264E-05  4912   0.134E-02
   1 F= -.71091539E+03 E0= -.71091539E+03  d E =-.488683E-93
  in kB      -0.44541    -0.68792    -0.27976     0.05036     1.01386     0.09990
  largest force 60.4 meV/Å
point 3
DAV:  11    -0.710916147175E+03    0.55241E-06   -0.63220E-06  3960   0.130E-02
   1 F= -.71091615E+03 E0= -.71091615E+03  d E =-.410211E-93
  in kB      -0.51114    -0.76661    -0.29493     0.01414     0.96998    -0.00716
  largest force 71.8 meV/Å
point 4
DAV:  10    -0.710918872693E+03   -0.13937E-05   -0.40433E-06  3656   0.814E-03
   1 F= -.71091887E+03 E0= -.71091887E+03  d E =-.421790E-89
  in kB      -0.51404    -0.82475    -0.34272     0.02487     1.38485     0.04068
  largest force 33.9 meV/Å
point 5
DAV:  14    -0.710917249540E+03    0.18230E-05   -0.46216E-06  3536   0.867E-03
   1 F= -.71091725E+03 E0= -.71091725E+03  d E =-.173451E-84
  in kB      -0.45715    -0.77181    -0.28747     0.03754     1.51752     0.12597
  largest force 34.5 meV/Å
point 6
DAV:  14    -0.710918826643E+03   -0.19198E-06   -0.19853E-06  3008   0.604E-03
   1 F= -.71091883E+03 E0= -.71091883E+03  d E =-.236878E-85
  in kB      -0.46786    -0.78736    -0.28905     0.03300     1.38916     0.07434
  largest force 11.1 meV/Å
point 7
DAV:  14    -0.710918957164E+03    0.82364E-08   -0.19883E-07  2816   0.251E-03
   1 F= -.71091896E+03 E0= -.71091896E+03  d E =-.361683E-84
  in kB      -0.48801    -0.77249    -0.30221     0.03510     1.36457     0.10799
  largest force 11.1 meV/Å
point 8
DAV:  19    -0.710918825567E+03    0.15124E-05   -0.20960E-06  3512   0.107E-02
   1 F= -.71091883E+03 E0= -.71091883E+03  d E =-.132357-103
  in kB      -0.46658    -0.78384    -0.28999     0.03528     1.39062     0.07765
  largest force 14.3 meV/Å
point 9
DAV:  14    -0.710919083844E+03   -0.91313E-07   -0.38533E-07  2816   0.339E-03
   1 F= -.71091908E+03 E0= -.71091908E+03  d E =-.280479E-94
  in kB      -0.50328    -0.76452    -0.29775     0.03073     1.32893     0.08914
  largest force 4.5 meV/Å
point 10
DAV:  14    -0.710919098965E+03   -0.34459E-07   -0.17628E-07  2816   0.225E-03
   1 F= -.71091910E+03 E0= -.71091910E+03  d E =-.249406E-89
  in kB      -0.50467    -0.77564    -0.30512     0.02273     1.32788     0.08578
  largest force 3.8 meV/Å
point 11
DAV:  14    -0.710919099024E+03   -0.15134E-08   -0.20104E-08  2816   0.609E-04
   1 F= -.71091910E+03 E0= -.71091910E+03  d E =-.109996E-86
  in kB      -0.50485    -0.77573    -0.30553     0.02261     1.32778     0.08556
  largest force 3.1 meV/Å
```

The last point's cell, positions and forces are:

```
  volume of cell :     1599.70
      direct lattice vectors                 reciprocal lattice vectors
     7.155076300 -0.017544200 -0.007045000     0.139841028  0.028692296  0.009913339
    -2.997831600 14.647163500 -0.104999500     0.000172235  0.068341790  0.004733811
    -0.866511600 -1.056239300 15.280401200     0.000065657  0.000482840  0.065480407

 POSITION                                       TOTAL-FORCE (eV/Angst)
 -----------------------------------------------------------------------------------
      3.92441     -0.78086     12.32129         0.001053      0.001903     -0.002027
      2.00995      0.50861      3.96875        -0.000713     -0.000119     -0.000209
      2.77153      1.30532     14.43831        -0.000220      0.000391      0.000519
      0.41305     12.15653     -0.02272        -0.000314     -0.000253      0.000167
      1.68270     13.61535      6.00304        -0.000683      0.000428     -0.000205
     -2.06148     13.16377     10.26864        -0.000527      0.000195     -0.000475
     -0.26406     10.40906      9.47824         0.000329     -0.000011      0.000343
     -0.08377     11.55325      7.74961        -0.000348      0.000453      0.000382
      0.51825     12.79556      1.93339        -0.000563      0.000217      0.000444
      2.87771      0.77015      8.81165         0.000010      0.000360     -0.000013
      3.88647      3.13824      1.05333        -0.000668     -0.000692     -0.000267
      2.94727      1.69776      6.97467        -0.000007      0.000515      0.000011
      0.73025      3.32364     11.27660         0.000206      0.000132      0.000099
      5.83159      5.15979      2.78288         0.000903      0.000338     -0.000317
     -0.66202      5.77737     13.17995        -0.000027     -0.000183      0.000045
     -0.88664      1.07003     14.14823        -0.000022      0.000043      0.000714
      1.31367      3.98554      5.24527         0.000662      0.000042     -0.000407
      3.79700      4.92863      9.46415         0.000559     -0.000221     -0.000009
     -0.59648      1.06644      8.89459        -0.001864     -0.001301      0.002137
     -0.59003      2.14741      7.14153         0.000281      0.000011     -0.000277
      0.20031      2.80945      0.80799         0.000693      0.000098     -0.000080
     -0.56478      6.31192      8.08325         0.000585     -0.000239      0.000007
     -0.37452      6.56846     15.06161         0.000233      0.000308      0.000174
      0.36746      8.46253      4.83316        -0.000106      0.000159      0.000025
     -2.34325     10.02741     12.83961         0.000108      0.000505      0.000096
      2.54033      9.05414      1.85625        -0.000629     -0.000016      0.000103
      4.04530     12.67074     -0.06295         0.000206     -0.000157      0.000266
      2.83673      5.27555     13.02322        -0.000019      0.000059      0.000196
     -1.78037     10.88669      4.39862         0.000160      0.000558      0.000296
      1.36485      7.76278     10.77953        -0.000209     -0.000032      0.000364
      3.43375      7.05714      7.04793        -0.000236      0.000020      0.000165
      4.03031      7.83019      5.24233        -0.000143      0.000054      0.000108
      3.07882      6.04568     14.91985        -0.000243     -0.000208     -0.000153
      3.17318     10.13141      9.38338        -0.000238      0.000002      0.000200
      4.18527     13.27227      1.90384        -0.000040      0.000136      0.000111
      3.42631     11.13983      7.60681         0.000227      0.000052     -0.000157
     -1.94794     13.24990     13.33301         0.000167     -0.000315      0.000008
     -2.18339      7.68250     10.61501         0.000051      0.000093     -0.000249
      2.24555     10.94743      4.36397        -0.000490      0.000330      0.000139
     -1.41438      8.49898      2.26814        -0.000154      0.000191      0.000041
      1.97411     -0.11474      1.90830         0.000520     -0.000435      0.000002
      1.02005     -0.53913      8.40188         0.000645      0.001025     -0.000480
      1.84210     12.80409      8.01659        -0.000236     -0.000930      0.000475
      4.42377     -0.30972     14.43143         0.000131     -0.000017      0.000307
      5.73942      4.50154      0.74127        -0.000637     -0.000719     -0.000208
      4.70760      5.14338      7.46813        -0.000303     -0.000138     -0.000138
      1.37519      3.30591      7.35972        -0.000205      0.000161     -0.000392
      0.89201      4.08793     13.33009         0.000024      0.000027      0.000028
      1.58325      7.82468     15.00277         0.001015      0.000088     -0.000243
      1.32362      8.86654      8.85362         0.000292     -0.000069      0.000165
     -1.43006      9.33212      5.93413        -0.000197     -0.000153      0.000266
     -2.42581      9.89559     14.99083         0.000240     -0.000523     -0.000102
      5.66065      1.53667      3.87773         0.000425     -0.000672      0.000353
      4.42583      2.49664     11.48303         0.000225      0.000486      0.000672
      2.20186      5.74187      2.43906        -0.000432      0.000345     -0.000924
      1.35651     10.51243     12.47303        -0.000134      0.000835     -0.000641
      2.80849     13.50678     10.81133        -0.000323     -0.002083      0.000901
     -0.59639     12.92995      5.10331        -0.000063      0.000075     -0.000433
      1.14868      5.35742      9.84265         0.001225     -0.000351     -0.000636
      0.67790      6.27245      5.73279        -0.000187     -0.000796     -0.001286
 -----------------------------------------------------------------------------------
    total drift:                                0.001774     -0.006972     -0.003629
```

Strain 5 is ε₅ = 1.5%.

```
point 1
DAV:  17    -0.710901626542E+03   -0.24927E-05   -0.21399E-05  5552   0.174E-02
   1 F= -.71090163E+03 E0= -.71090163E+03  d E =-.261676-100
  in kB      -0.25602    -0.53244    -0.69761    -0.28852    -0.42519    -3.67036
  largest force 147.2 meV/Å
point 2
DAV:  12    -0.710922220575E+03    0.45270E-06   -0.11723E-05  4336   0.134E-02
   1 F= -.71092222E+03 E0= -.71092222E+03  d E =-.166666E-84
  in kB      -0.54603    -0.32314    -0.64143    -0.18104    -0.04589    -0.49455
  largest force 32.6 meV/Å
point 3
DAV:  11    -0.710922504464E+03   -0.36795E-06   -0.16519E-05  4728   0.139E-02
   1 F= -.71092250E+03 E0= -.71092250E+03  d E =-.428409E-82
  in kB      -0.65118    -0.33461    -0.62757    -0.16845    -0.02231    -0.75502
  largest force 16.8 meV/Å
point 4
DAV:   9    -0.710922924475E+03   -0.34228E-06   -0.24452E-05  6048   0.150E-02
   1 F= -.71092292E+03 E0= -.71092292E+03  d E =-.162607E-82
  in kB      -0.64360    -0.33057    -0.64302    -0.14603    -0.06050    -0.89096
  largest force 15.9 meV/Å
point 5
DAV:  14    -0.710922890036E+03   -0.61918E-07   -0.18743E-06  2944   0.476E-03
   1 F= -.71092289E+03 E0= -.71092289E+03  d E =-.759893E-83
  in kB      -0.64889    -0.39212    -0.68733    -0.12928    -0.08554    -0.94073
  largest force 17.7 meV/Å
point 6
DAV:  14    -0.710923391788E+03   -0.55239E-07   -0.63450E-07  2816   0.336E-03
   1 F= -.71092339E+03 E0= -.71092339E+03  d E =-.380458E-82
  in kB      -0.60014    -0.32432    -0.63388    -0.14334    -0.06849    -0.80414
  largest force 12.9 meV/Å
point 7
DAV:  14    -0.710923252345E+03   -0.32081E-06   -0.97415E-07  2816   0.581E-03
   1 F= -.71092325E+03 E0= -.71092325E+03  d E =-.939978E-81
  in kB      -0.57924    -0.31755    -0.58658    -0.16910    -0.03369    -0.66526
  largest force 17.3 meV/Å
point 8
DAV:  14    -0.710923458119E+03   -0.40367E-07   -0.58629E-07  2816   0.370E-03
   1 F= -.71092346E+03 E0= -.71092346E+03  d E =-.157414E-81
  in kB      -0.59180    -0.32214    -0.60571    -0.15540    -0.06122    -0.75909
  largest force 8.8 meV/Å
point 9
DAV:  14    -0.710923345617E+03   -0.20412E-06   -0.63994E-07  2816   0.354E-03
   1 F= -.71092335E+03 E0= -.71092335E+03  d E =-.802013E-82
  in kB      -0.59287    -0.33567    -0.64044    -0.14336    -0.07693    -0.81887
  largest force 12.6 meV/Å
point 10
DAV:  15    -0.710923451210E+03   -0.97070E-06   -0.11300E-05  5200   0.886E-03
   1 F= -.71092345E+03 E0= -.71092345E+03  d E =-.278266E-81
  in kB      -0.59684    -0.32744    -0.62550    -0.15194    -0.06933    -0.77627
  largest force 5.7 meV/Å
point 11
DAV:  14    -0.710923451400E+03   -0.42201E-09   -0.62864E-09  2816   0.404E-04
   1 F= -.71092345E+03 E0= -.71092345E+03  d E =-.279330E-81
  in kB      -0.59512    -0.32622    -0.62287    -0.15216    -0.06956    -0.77704
  largest force 3.9 meV/Å
```

The last point's cell, positions and forces are:

```
  volume of cell :     1599.70
      direct lattice vectors                 reciprocal lattice vectors
     7.155022500 -0.017598000  0.046486100     0.139776153  0.028617946  0.008649826
    -2.997795200 14.647199900 -0.017629200     0.000140583  0.068306287  0.004220193
    -0.751961600 -0.941689300 15.266839700    -0.000425443 -0.000008263  0.065479976

 POSITION                                       TOTAL-FORCE (eV/Angst)
 -----------------------------------------------------------------------------------
      4.01581     -0.67559     12.36219         0.000051      0.000168      0.000334
      2.00739      0.54143      3.96068         0.000039     -0.000343      0.000160
      2.86517      1.41399     14.48220         0.000525      0.000223      0.000656
      0.39229     12.16663      0.05864         0.000245      0.000040     -0.000441
      1.74390     13.67447      6.08586         0.000042      0.000210      0.000328
     -1.97920     13.18636     10.34906        -0.000869     -0.000235     -0.000325
     -0.19413     10.46398      9.54609        -0.000206      0.000058      0.000538
     -0.01032     11.61557      7.82141         0.000609     -0.000016      0.000109
      0.50685     12.81573      2.01033        -0.000502     -0.000291     -0.000312
      2.96183      0.82397      8.82647        -0.000601      0.000208     -0.000553
      3.86774      3.12275      1.11398        -0.000090     -0.000092      0.000247
      3.00823      1.76531      6.99518         0.000303      0.000151     -0.000653
      0.82043      3.40924     11.34498         0.000191     -0.000159     -0.000103
      5.81841      5.13531      2.85992        -0.000101     -0.000185     -0.000001
     -0.54931      5.88214     13.24246         0.000367      0.000268      0.000613
     -0.79808      1.16735     14.14959         0.000232      0.000023      0.000142
      1.37388      4.05403      5.29444         0.000246     -0.000180     -0.000259
      3.86111      4.99415      9.53766        -0.000972      0.000229      0.000927
     -0.51080      1.11254      8.93199        -0.000090      0.000063      0.000578
     -0.52638      2.21250      7.18863         0.000261     -0.000359      0.000531
      0.17860      2.78872      0.82310        -0.000307     -0.000077     -0.000431
     -0.49193      6.38661      8.13590        -0.000096     -0.000964      0.000747
     -0.25728      6.67882     15.12067        -0.000468     -0.000279     -0.000258
      0.42662      8.52504      4.87708         0.000200      0.000129     -0.000517
     -2.25669     10.13258     12.91520         0.000032      0.000337      0.000019
      2.54955      9.04071      1.93081        -0.000003     -0.000188     -0.000209
      4.02251     12.67308      0.08222         0.000498      0.000050      0.000357
      2.94991      5.37084     13.07784         0.000612      0.000248     -0.000127
     -1.71320     10.94321      4.44903         0.000498     -0.000197      0.000233
      1.43125      7.83443     10.85027        -0.000018     -0.000196     -0.000437
      3.50033      7.10858      7.13365         0.000072     -0.000619      0.000631
      4.09276      7.90377      5.33733         0.000332      0.000309     -0.000273
      3.19631      6.14398     14.97323        -0.000185     -0.000095     -0.000627
      3.24454     10.19807      9.46368        -0.000500     -0.000126     -0.000076
      4.16580     13.28711      2.04569        -0.000393      0.000013      0.000409
      3.50258     11.21523      7.69232         0.000514      0.000270     -0.000649
     -1.85749     13.36148     13.41597         0.000752      0.000277      0.000523
     -2.12745      7.75350     10.68116         0.000101      0.000119     -0.000329
      2.31253     11.01345      4.41492         0.000114     -0.000108      0.000261
     -1.41098      8.49138      2.34328        -0.000021      0.000198      0.000003
      1.95830     -0.09743      1.90513         0.000735      0.000361     -0.000051
      1.10510     -0.48567      8.40892         0.001104      0.000444      0.000272
      1.90973     12.87137      8.10415        -0.000812     -0.000664     -0.000148
      4.50779     -0.21079     14.47844         0.000183      0.000058     -0.000196
      5.72446      4.48680      0.81389         0.000867      0.000491      0.000194
      4.79107      5.20908      7.55191         0.001300      0.000229      0.000912
      1.43943      3.36966      7.40582        -0.000583     -0.000407     -0.000230
      0.99932      4.18861     13.39184        -0.000521      0.000271     -0.000130
      1.70726      7.92855     15.06338         0.000213      0.000202      0.000179
      1.40058      8.93328      8.92186         0.000944      0.000173     -0.000032
     -1.36748      9.39398      5.98673        -0.001027     -0.000092     -0.000222
     -2.33108     10.01379     15.06807        -0.000020     -0.000522     -0.000220
      5.67137      1.59991      3.96720        -0.000210     -0.000446      0.000201
      4.52293      2.57586     11.53512         0.000416     -0.000177      0.000825
      2.18007      5.72701      2.46102        -0.000782      0.000419     -0.000129
      1.44330     10.60164     12.54496         0.000245      0.000088     -0.000550
      2.91440     13.59115     10.97457        -0.002538     -0.001480     -0.002575
     -0.53287     12.98125      5.18767         0.001460      0.000943      0.000553
      1.21740      5.43508      9.89348        -0.003384      0.001173     -0.000950
      0.75372      6.34359      5.78422         0.000999      0.000055      0.000529
 -----------------------------------------------------------------------------------
    total drift:                               -0.000546     -0.000067      0.002945
```

Strain 5 reversed is ε₅ = −1.5%.

```
point 1
DAV:  15    -0.710901822455E+03    0.44711E-06   -0.11437E-05  4560   0.109E-02
   1 F= -.71090182E+03 E0= -.71090182E+03  d E =-.108634E-10
  in kB      -0.95509    -0.49989    -0.41468     0.22834     0.41877     3.68164
  largest force 142.3 meV/Å
point 2
DAV:  13    -0.710922162584E+03   -0.14005E-05   -0.22152E-05  5056   0.145E-02
   1 F= -.71092216E+03 E0= -.71092216E+03  d E =-.144411-102
  in kB      -0.35158    -0.52961    -0.12492     0.09148     0.08506     0.58620
  largest force 28.8 meV/Å
point 3
DAV:  11    -0.710923349435E+03    0.29188E-05   -0.59258E-06  3712   0.131E-02
   1 F= -.71092335E+03 E0= -.71092335E+03  d E =-.285279E-96
  in kB      -0.30784    -0.51070    -0.30115     0.10219     0.03622     0.66115
  largest force 19.9 meV/Å
point 4
DAV:   9    -0.710923449886E+03   -0.12289E-05   -0.10383E-05  4568   0.113E-02
   1 F= -.71092345E+03 E0= -.71092345E+03  d E =-.858643E-92
  in kB      -0.31183    -0.50984    -0.26404     0.07243     0.06939     0.80829
  largest force 12.4 meV/Å
point 5
DAV:  14    -0.710923619688E+03   -0.50437E-07   -0.29370E-07  2816   0.271E-03
   1 F= -.71092362E+03 E0= -.71092362E+03  d E =-.121698E-86
  in kB      -0.29488    -0.51076    -0.22621     0.08223     0.07281     0.76971
  largest force 6.8 meV/Å
point 6
DAV:  14    -0.710923682180E+03   -0.15745E-07   -0.18294E-07  2816   0.194E-03
   1 F= -.71092368E+03 E0= -.71092368E+03  d E =-.333171E-86
  in kB      -0.29230    -0.51097    -0.25577     0.08980     0.06298     0.73475
  largest force 3.8 meV/Å
point 7
DAV:  14    -0.710923678130E+03    0.59663E-07   -0.22037E-07  2816   0.278E-03
   1 F= -.71092368E+03 E0= -.71092368E+03  d E =-.463881E-86
  in kB      -0.28786    -0.51720    -0.25830     0.08398     0.06793     0.74207
  largest force 8.4 meV/Å
point 8
DAV:  14    -0.710923686871E+03    0.24665E-07   -0.88092E-08  2816   0.166E-03
   1 F= -.71092369E+03 E0= -.71092369E+03  d E =-.774730E-86
  in kB      -0.28402    -0.51608    -0.25539     0.08144     0.06588     0.74825
  largest force 2.9 meV/Å
point 9
DAV:  14    -0.710923686767E+03    0.17462E-09   -0.10443E-08  2816   0.359E-04
   1 F= -.71092369E+03 E0= -.71092369E+03  d E =-.966999E-86
  in kB      -0.28204    -0.51415    -0.25353     0.08197     0.06583     0.74846
  largest force 2.3 meV/Å
```

The last point's cell, positions and forces are:

```
  volume of cell :     1599.70
      direct lattice vectors                 reciprocal lattice vectors
     7.155130100 -0.017598000 -0.060840100     0.139921635  0.028617946  0.010747559
    -2.997868000 14.647199900  0.027338200     0.000203905  0.068306287  0.004222777
    -0.981061600 -0.941689300 15.279837300     0.000556765 -0.000008263  0.065480962

 POSITION                                       TOTAL-FORCE (eV/Angst)
 -----------------------------------------------------------------------------------
      3.84993     -0.66859     12.27800        -0.000195      0.000398      0.000048
      1.99107      0.57320      3.92269        -0.000088     -0.000136      0.000108
      2.68697      1.40654     14.40288         0.000219     -0.000032     -0.000118
      0.44800     12.21428      0.07734         0.000171     -0.000075      0.000368
      1.62089     13.67153      6.07781        -0.000150      0.000331      0.000051
     -2.15916     13.17212     10.38410         0.000032      0.000036     -0.000111
     -0.33976     10.46878      9.54380        -0.000072     -0.000017     -0.000155
     -0.16584     11.62166      7.82045        -0.000022      0.000120      0.000104
      0.53594     12.87777      2.02691        -0.000124     -0.000265      0.000040
      2.80911      0.78847      8.81473         0.000206     -0.000283      0.000085
      3.89805      3.11802      1.02313         0.000019     -0.000106     -0.000061
      2.86237      1.73883      6.98801         0.000198     -0.000334     -0.000158
      0.65351      3.39798     11.31999         0.000178      0.000204     -0.000257
      5.82867      5.14026      2.77316         0.000093     -0.000200      0.000027
     -0.77127      5.83044     13.23367         0.000307     -0.000024      0.000169
     -0.97383      1.19676     14.17479        -0.000097      0.000111      0.000279
      1.23919      4.03980      5.29550        -0.000540     -0.000011      0.000006
      3.71132      5.05367      9.49416         0.000208      0.000023      0.000353
     -0.66455      1.12352      8.93866         0.000004      0.000248      0.000076
     -0.67186      2.22483      7.19678        -0.000029     -0.000054     -0.000252
      0.21085      2.81635      0.83853        -0.000123     -0.000195      0.000117
     -0.63750      6.38412      8.12997         0.000103     -0.000045      0.000122
     -0.49387      6.62091     15.11807         0.000109      0.000210      0.000138
      0.31965      8.53057      4.90508         0.000250     -0.000087      0.000169
     -2.41825     10.14544     12.94958        -0.000459     -0.000021     -0.000277
      2.51618      9.02336      1.90956        -0.000274     -0.000353     -0.000123
      4.07735     12.68203     -0.02223        -0.000360     -0.000044     -0.000190
      2.73525      5.37243     13.06700        -0.000164      0.000008      0.000057
     -1.83358     10.94058      4.44727        -0.000248      0.000038     -0.000210
      1.27113      7.83381     10.85743         0.000454     -0.000042     -0.000017
      3.36902      7.14027      7.05046         0.000099      0.000198     -0.000222
      3.97842      7.88335      5.23628         0.000116      0.000188      0.000356
      2.96352      6.14748     14.96330        -0.000016      0.000219      0.000142
      3.09619     10.17362      9.43996        -0.000250      0.000263      0.000172
      4.19741     13.30582      1.93880         0.000188      0.000398     -0.000179
      3.34317     11.17408      7.65807         0.000063     -0.000001      0.000198
     -2.03442     13.39011     13.43201         0.000166     -0.000057      0.000090
     -2.23088      7.77307     10.71985         0.000160      0.000015     -0.000232
      2.19762     11.00039      4.39140         0.000231     -0.000110      0.000168
     -1.42603      8.49688      2.33218        -0.000041     -0.000136     -0.000096
      1.96498     -0.05231      1.86264         0.000041      0.000272     -0.000007
      0.93015     -0.49146      8.40500        -0.000045      0.000097     -0.000257
      1.77652     12.84651      8.08552         0.000122     -0.000224      0.000007
      4.34805     -0.20361     14.39038         0.000190     -0.000355     -0.000085
      5.73932      4.49933      0.72482         0.000196      0.000494     -0.000056
      4.62113      5.22264      7.49155        -0.000197      0.000223     -0.000348
      1.30942      3.35679      7.40875         0.000212     -0.000410     -0.000192
      0.80855      4.16142     13.37565        -0.000213     -0.000865     -0.000163
      1.44268      7.90639     15.05520         0.000477      0.000185      0.000154
      1.23964      8.91890      8.92144        -0.000136     -0.000079      0.000067
     -1.49062      9.39202      5.99010         0.000007      0.000046     -0.000661
     -2.48833     10.03817     15.10173         0.000616      0.000242      0.000447
      5.67151      1.55697      3.85153         0.000015      0.000146      0.000145
      4.33934      2.59667     11.46300        -0.000034      0.000071      0.000124
      2.21621      5.69837      2.48183         0.000175     -0.000094      0.000326
      1.25703     10.60771     12.54266         0.000709      0.000058     -0.000125
      2.71964     13.57646     10.88847        -0.000347     -0.000443     -0.001134
     -0.64230     12.97088      5.16261        -0.001811      0.000079      0.001374
      1.05650      5.43443      9.89085         0.000037      0.000076     -0.000509
      0.61810      6.32838      5.77179        -0.000339      0.000103      0.000108
 -----------------------------------------------------------------------------------
    total drift:                                0.009321     -0.000322      0.001714
```

Strain 6 is ε₆ = 1.5%.

```
point 1
DAV:  21    -0.710896448914E+03    0.23948E-05   -0.11263E-06  2840   0.514E-03
   1 F= -.71089645E+03 E0= -.71089645E+03  d E =-.209438E-13
  in kB      -0.50918     0.44137    -0.94037    -4.33566     0.02902    -0.24927
  largest force 150.9 meV/Å
point 2
DAV:  12    -0.710919684965E+03   -0.33557E-07   -0.72041E-06  3888   0.157E-02
   1 F= -.71091968E+03 E0= -.71091968E+03  d E =-.927879E-11
  in kB      -0.69856     0.12839    -0.60953    -1.01817    -0.03578    -0.13482
  largest force 17.9 meV/Å
point 3
DAV:  10    -0.710919705826E+03   -0.29122E-05   -0.13225E-05  4528   0.127E-02
   1 F= -.71091971E+03 E0= -.71091971E+03  d E =-.260551-107
  in kB      -0.59612     0.08776    -0.44359    -1.12918    -0.06840    -0.13421
  largest force 26.8 meV/Å
point 4
DAV:   8    -0.710920340307E+03   -0.24844E-05   -0.14530E-05  4752   0.128E-02
   1 F= -.71092034E+03 E0= -.71092034E+03  d E =-.143850-102
  in kB      -0.72982    -0.01630    -0.54245    -1.18503    -0.04806    -0.11143
  largest force 21.2 meV/Å
point 5
DAV:  14    -0.710919938222E+03    0.12128E-06   -0.71092E-07  2816   0.430E-03
   1 F= -.71091994E+03 E0= -.71091994E+03  d E =-.217350E-88
  in kB      -0.73813     0.03178    -0.52428    -1.17468    -0.02226    -0.07840
  largest force 31.2 meV/Å
point 6
DAV:  14    -0.710920329779E+03   -0.19558E-07   -0.22266E-07  2816   0.223E-03
   1 F= -.71092033E+03 E0= -.71092033E+03  d E =-.378873E-88
  in kB      -0.70377     0.04930    -0.50809    -1.15332    -0.05168    -0.11236
  largest force 8.3 meV/Å
point 7
DAV:  14    -0.710920372426E+03   -0.20256E-07   -0.41075E-07  2816   0.318E-03
   1 F= -.71092037E+03 E0= -.71092037E+03  d E =-.106979E-86
  in kB      -0.72634     0.03046    -0.53752    -1.14021    -0.05192    -0.10037
  largest force 6.8 meV/Å
point 8
DAV:  14    -0.710920399748E+03   -0.31752E-07   -0.36654E-07  2816   0.253E-03
   1 F= -.71092040E+03 E0= -.71092040E+03  d E =-.223234E-85
  in kB      -0.72946     0.02925    -0.53307    -1.14231    -0.06162    -0.10827
  largest force 6.1 meV/Å
point 9
DAV:  14    -0.710920426059E+03   -0.88185E-08   -0.14068E-07  2816   0.210E-03
   1 F= -.71092043E+03 E0= -.71092043E+03  d E =-.205883E-84
  in kB      -0.73370     0.02120    -0.52884    -1.14428    -0.05884    -0.10843
  largest force 4.6 meV/Å
point 10
DAV:  14    -0.710920426113E+03   -0.29104E-10   -0.14810E-08  2816   0.557E-04
   1 F= -.71092043E+03 E0= -.71092043E+03  d E =-.108166E-83
  in kB      -0.73301     0.02198    -0.52814    -1.14428    -0.05884    -0.10833
  largest force 5.5 meV/Å
```

The last point's cell, positions and forces are:

```
  volume of cell :     1599.70
      direct lattice vectors                 reciprocal lattice vectors
     7.154944300  0.036065100 -0.007177000     0.139634248  0.027570689  0.009698147
    -2.887977600 14.624716200  0.004854500    -0.000340082  0.068308837  0.004221247
    -0.873574300 -0.948188100 15.273338500     0.000065723 -0.000008756  0.065476786

 POSITION                                       TOTAL-FORCE (eV/Angst)
 -----------------------------------------------------------------------------------
      3.91398     -0.63183     12.32328        -0.000432     -0.000239      0.000288
      2.01049      0.56774      3.93041        -0.000057      0.000289     -0.000120
      2.76812      1.45154     14.45151        -0.000122     -0.000210     -0.000062
      0.51334     12.15591      0.06435        -0.000035     -0.000087      0.000223
      1.78669     13.67060      6.08173        -0.000046     -0.000188      0.000362
     -1.97953     13.16377     10.36978        -0.000399      0.000129      0.000048
     -0.19435     10.47847      9.54532         0.000073     -0.000093      0.000235
      0.01042     11.62725      7.82141         0.000310      0.000066      0.000047
      0.62527     12.81148      2.01407         0.000184      0.000108      0.000032
      2.87355      0.79588      8.83648         0.000280     -0.000197      0.000226
      3.90474      3.16812      1.07489         0.000029      0.000089      0.000074
      2.96246      1.74758      7.01204         0.000352      0.000414     -0.000128
      0.76689      3.41886     11.33681         0.000201      0.000149     -0.000103
      5.85949      5.17934      2.81629         0.000154     -0.000209      0.000002
     -0.63052      5.87217     13.24424         0.000367      0.000145     -0.000257
     -0.89395      1.16563     14.15321         0.000046     -0.000053      0.000117
      1.38278      4.05345      5.30946         0.000660      0.000003     -0.000348
      3.83622      5.05756      9.49258         0.000277     -0.000021      0.000145
     -0.60338      1.13870      8.92523         0.000464      0.000129      0.000090
     -0.57078      2.22828      7.17631        -0.000064      0.000103      0.000092
      0.21673      2.78926      0.81998        -0.000244     -0.000332      0.000124
     -0.51450      6.38962      8.12970         0.000119     -0.000358      0.000134
     -0.33622      6.67583     15.11902         0.000132      0.000403     -0.000304
      0.44583      8.52045      4.87318         0.000048     -0.000098     -0.000378
     -2.25916     10.11556     12.92950         0.000108     -0.000000     -0.000040
      2.58764      9.06925      1.90965        -0.000196      0.000336     -0.000122
      4.14522     12.72263      0.02767         0.000193     -0.000038      0.000057
      2.87081      5.38311     13.07530         0.000089     -0.000280      0.000264
     -1.69542     10.94604      4.45534         0.000206      0.000377      0.000145
      1.40692      7.84041     10.85913         0.000119      0.000158      0.000165
      3.49554      7.17457      7.07478         0.000235     -0.000083      0.000370
      4.11413      7.94926      5.27849         0.000103      0.000352     -0.000115
      3.11660      6.16649     14.96603         0.000065     -0.000171      0.000307
      3.24294     10.18814      9.46287         0.000057     -0.000120      0.000252
      4.28746     13.33857      1.99039         0.000025     -0.000060      0.000012
      3.52065     11.18884      7.68621        -0.000121      0.000399     -0.000034
     -1.83979     13.35223     13.42880         0.000036     -0.000023     -0.000137
     -2.11003      7.73177     10.71009         0.000266     -0.000004      0.000072
      2.33492     10.99703      4.42299        -0.000034      0.000060     -0.000029
     -1.37691      8.48622      2.34075        -0.000064     -0.000142      0.000090
      1.96712     -0.07718      1.87635         0.000286     -0.000634      0.000132
      0.99534     -0.47934      8.41099        -0.000129     -0.000114     -0.000151
      1.94745     12.86211      8.09653         0.000413      0.000178      0.000022
      4.41766     -0.16589     14.43607         0.000176      0.000018     -0.000074
      5.75840      4.53651      0.76904         0.000360     -0.000016     -0.000155
      4.76337      5.26455      7.50307         0.000445      0.000341      0.000251
      1.40834      3.36280      7.41915         0.000086      0.000103      0.000699
      0.93173      4.18830     13.39001         0.000148     -0.000468     -0.000067
      1.61700      7.94241     15.04994         0.000178     -0.000146     -0.000452
      1.38710      8.93412      8.92793         0.000161      0.000083     -0.000043
     -1.34453      9.38897      5.98553         0.000400     -0.000257     -0.000070
     -2.33325      9.99987     15.08194         0.000113      0.000067      0.000032
      5.67800      1.61118      3.90489         0.000226     -0.000030      0.000010
      4.44228      2.61854     11.48942         0.000169     -0.000225     -0.000354
      2.22892      5.75563      2.47943        -0.000529      0.001098      0.000439
      1.43880     10.62183     12.53488        -0.000139      0.000068     -0.000262
      2.90783     13.60458     10.93587        -0.004532     -0.000591     -0.003132
     -0.48561     12.96898      5.17700        -0.001991      0.000074      0.001309
      1.18580      5.44383      9.89404         0.000331     -0.000392      0.000170
      0.75705      6.34100      5.79267         0.000443      0.000140     -0.000102
 -----------------------------------------------------------------------------------
    total drift:                                0.004181      0.003047      0.005299
```

Strain 6 reversed is ε₆ = −1.5%.

```
point 1
DAV:  20    -0.710897911457E+03   -0.12080E-06   -0.12843E-06  2968   0.602E-03
   1 F= -.71089791E+03 E0= -.71089791E+03  d E =-.503340E-95
  in kB      -0.25138    -1.10323    -0.00615     4.22265    -0.00450     0.25595
  largest force 148.7 meV/Å
point 2
DAV:  12    -0.710921162920E+03    0.23511E-05   -0.54265E-06  3368   0.122E-02
   1 F= -.71092116E+03 E0= -.71092116E+03  d E =-.175292E-86
  in kB      -0.14625    -0.76141    -0.30183     0.83970     0.11540     0.14054
  largest force 15.9 meV/Å
point 3
DAV:  11    -0.710921560209E+03    0.71654E-06   -0.95151E-06  4128   0.128E-02
   1 F= -.71092156E+03 E0= -.71092156E+03  d E =-.803976E-85
  in kB      -0.23833    -0.77565    -0.38164     1.01904     0.01007     0.14562
  largest force 13.3 meV/Å
point 4
DAV:  10    -0.710921625437E+03   -0.14271E-05   -0.66998E-06  3608   0.104E-02
   1 F= -.71092163E+03 E0= -.71092163E+03  d E =-.308711E-83
  in kB      -0.24027    -0.86095    -0.41270     1.07757     0.01374     0.12036
  largest force 39.9 meV/Å
point 5
DAV:  14    -0.710921811247E+03    0.14392E-07   -0.32094E-07  2816   0.258E-03
   1 F= -.71092181E+03 E0= -.71092181E+03  d E =-.279582E-82
  in kB      -0.19438    -0.84182    -0.34534     1.07308     0.07056     0.11752
  largest force 12.7 meV/Å
point 6
DAV:  14    -0.710921924666E+03   -0.54250E-07   -0.19764E-07  2816   0.211E-03
   1 F= -.71092192E+03 E0= -.71092192E+03  d E =-.346386E-82
  in kB      -0.17491    -0.79616    -0.37814     0.97314     0.04469     0.14096
  largest force 4.2 meV/Å
point 7
DAV:  14    -0.710921946933E+03   -0.17026E-07   -0.17337E-07  2816   0.207E-03
   1 F= -.71092195E+03 E0= -.71092195E+03  d E =-.669621E-82
  in kB      -0.16300    -0.80323    -0.36467     0.98360     0.04925     0.12283
  largest force 2.5 meV/Å
point 8
DAV:  14    -0.710921946993E+03    0.88767E-09   -0.11379E-08  2816   0.475E-04
   1 F= -.71092195E+03 E0= -.71092195E+03  d E =-.934085E-82
  in kB      -0.16410    -0.80440    -0.36562     0.98387     0.04931     0.12292
  largest force 1.9 meV/Å
```

The last point's cell, positions and forces are:

```
  volume of cell :     1599.70
      direct lattice vectors                 reciprocal lattice vectors
     7.155208300 -0.071261100 -0.007177000     0.140063541  0.029668422  0.009698147
    -3.107685600 14.669683600  0.004854500     0.000684570  0.068311421  0.004221248
    -0.859448900 -0.935190500 15.273338500     0.000065599 -0.000007771  0.065476786

 POSITION                                       TOTAL-FORCE (eV/Angst)
 -----------------------------------------------------------------------------------
      3.95339     -0.71175     12.31533         0.000062      0.000058      0.000369
      1.98405      0.54386      3.95074        -0.000116     -0.000007      0.000038
      2.78570      1.36917     14.43388        -0.000366      0.000230     -0.000240
      0.32017     12.21726      0.07171        -0.000106      0.000070     -0.000118
      1.57771     13.67674      6.08276        -0.000140     -0.000471     -0.000449
     -2.15547     13.19613     10.36283         0.000090      0.000065      0.000220
     -0.33859     10.45335      9.54413        -0.000127      0.000035      0.000208
     -0.18559     11.60927      7.82051         0.000133      0.000042     -0.000164
      0.40988     12.87341      2.02363         0.000223     -0.000135      0.000097
      2.90116      0.82289      8.80243        -0.000095      0.000036      0.000054
      3.86380      3.07202      1.06245        -0.000353     -0.000048     -0.000261
      2.90416      1.76020      6.96832         0.000050     -0.000041      0.000025
      0.70782      3.39070     11.33015         0.000073     -0.000330      0.000271
      5.78952      5.09433      2.81885         0.000114      0.000043     -0.000093
     -0.68509      5.84412     13.23635        -0.000178      0.000052      0.000136
     -0.87645      1.19722     14.17224         0.000225      0.000017     -0.000011
      1.21989      4.04058      5.28000        -0.000135     -0.000058      0.000160
      3.73030      4.99092      9.53702         0.000049      0.000063     -0.000034
     -0.56787      1.09629      8.94702         0.000017      0.000189     -0.000042
     -0.63066      2.20835      7.21242         0.000004      0.000125      0.000224
      0.17518      2.81255      0.84300         0.000445     -0.000235      0.000129
     -0.61863      6.38401      8.13626        -0.000412      0.000517     -0.000540
     -0.40635      6.62703     15.12368         0.000335      0.000041     -0.000025
      0.30400      8.53852      4.91055        -0.000203     -0.000080     -0.000007
     -2.42325     10.16194     12.93299         0.000138     -0.000147     -0.000029
      2.48758      8.99404      1.93500        -0.000482      0.000316      0.000030
      3.94874     12.63322      0.02929        -0.000432      0.000083      0.000015
      2.81872      5.36206     13.07047        -0.000132     -0.000281     -0.000043
     -1.85259     10.93903      4.44122         0.000257      0.000467     -0.000301
      1.29744      7.82869     10.84867        -0.000040      0.000037      0.000125
      3.37180      7.07367      7.10319        -0.000295      0.000141     -0.000042
      3.96127      7.83292      5.28902         0.000089      0.000007      0.000124
      3.05093      6.12349     14.97226         0.000265     -0.000415      0.000010
      3.09879     10.18527      9.43954        -0.000154     -0.000345     -0.000035
      4.06865     13.25307      1.99173         0.000039     -0.000084     -0.000057
      3.32613     11.20163      7.66289        -0.000070     -0.000113     -0.000149
     -2.05076     13.39769     13.41886        -0.000175     -0.000098     -0.000049
     -2.25318      7.79351     10.69049        -0.000036      0.000062     -0.000020
      2.17655     11.02101      4.38089        -0.000004     -0.000014      0.000031
     -1.45246      8.50313      2.33447        -0.000162     -0.000116      0.000005
      1.95189     -0.07857      1.89002        -0.000552      0.000363     -0.000037
      1.04588     -0.49580      8.40284         0.000335     -0.000233     -0.000243
      1.73993     12.85574      8.09344        -0.000680      0.000437      0.000044
      4.43888     -0.24954     14.43155         0.000322     -0.000046      0.000030
      5.70930      4.44800      0.77166        -0.000441     -0.000227     -0.000046
      4.64545      5.16715      7.53969        -0.000110     -0.000245     -0.000070
      1.33575      3.36604      7.39453        -0.000721      0.000333      0.000028
      0.87977      4.16409     13.37964         0.000491      0.000084     -0.000067
      1.54356      7.89370     15.07283         0.000197     -0.000218     -0.000047
      1.25452      8.91802      8.91505         0.000427     -0.000204     -0.000127
     -1.51416      9.39677      5.98904        -0.000433     -0.000025      0.000185
     -2.49613     10.04948     15.08540        -0.000058      0.000051      0.000344
      5.65990      1.54558      3.91556        -0.000151     -0.000071     -0.000202
      4.42100      2.55564     11.50814        -0.000394     -0.000059     -0.000222
      2.17582      5.67014      2.46876        -0.000013      0.000593     -0.000002
      1.25725     10.58722     12.55324         0.000318     -0.000020      0.000206
      2.72759     13.56108     10.92364         0.000761      0.000228      0.001776
     -0.68993     12.98322      5.17706         0.000929     -0.000546     -0.000935
      1.07797      5.42754      9.89128         0.001011     -0.000083     -0.000347
      0.61065      6.33270      5.76343         0.000369      0.000206      0.000169
 -----------------------------------------------------------------------------------
    total drift:                                0.002176      0.003915      0.001122
```

### From the stresses to their changes

With a finite basis, VASP's normal stresses carry an offset, which its energies don't, and which falls as one over the volume. It can be read from any strain that changes the volume, provided that both its cells settled and stayed in the same state. Between the two signs, Simpson's rule gives the work per volume as (σ₊ + 4σ₀ + σ₋)·ε/3, and the excess of that over the rise in energy per volume, divided by the change in relative volume, is the offset.

| strain | work (MPa) | rise in energy (MPa) | change in relative volume | offset (GPa) |
| --- | --- | --- | --- | --- |
| 1 | 0.91 | -0.29 | 0.020 | 0.060 |
| 2 | 0.81 | -0.33 | 0.020 | 0.057 |
| 3 | 0.86 | -0.31 | 0.020 | 0.058 |

Their median, 0.058 GPa, times the unstrained volume over the cell's own, is taken off every normal stress from here on. The values span 0.003 GPa. That leaves the unstrained cell with a stress of -0.008 -0.015 -0.012 -0.001 0.000 0.004 GPa.

Strain 1. Less the offset, the relaxed stress is 0.225 0.102 0.088 -0.001 0.011 0.023 GPa, and the opposite strain's -0.269 -0.136 -0.122 0.003 -0.010 -0.016. Half their difference is 0.247 0.119 0.105 -0.002 0.010 0.020 GPa. From the first points, with the atoms clamped, it is 0.783 0.304 0.232 0.016 -0.021 0.009 GPa. The atoms relaxed away from where the strain put them. Taking half the difference between the two signs, the root mean square and the largest shift of each element are, in mÅ: S 26.5 and 41.8; K 21.3 and 35.4; As 25.3 and 41.5; Rb 27.6 and 31.9; Ag 21.4 and 28.6; Hg 25.1 and 33.6.

Strain 2. Less the offset, the relaxed stress is 0.103 0.219 0.099 -0.027 -0.006 -0.022 GPa, and the opposite strain's -0.137 -0.267 -0.137 0.027 0.006 0.033. Half their difference is 0.120 0.243 0.118 -0.027 -0.006 -0.028 GPa. From the first points, with the atoms clamped, it is 0.286 0.691 0.374 -0.056 0.003 -0.050 GPa. The atoms relaxed away from where the strain put them. Taking half the difference between the two signs, the root mean square and the largest shift of each element are, in mÅ: S 22.2 and 53.1; K 21.8 and 25.6; As 22.7 and 29.6; Rb 20.3 and 30.3; Ag 31.6 and 40.7; Hg 36.8 and 48.2.

Strain 3. Less the offset, the relaxed stress is 0.093 0.095 0.208 0.004 0.009 0.010 GPa, and the opposite strain's -0.116 -0.137 -0.254 -0.006 -0.013 -0.002. Half their difference is 0.105 0.116 0.231 0.005 0.011 0.006 GPa. From the first points, with the atoms clamped, it is 0.217 0.380 1.259 0.019 0.012 0.032 GPa. The atoms relaxed away from where the strain put them. Taking half the difference between the two signs, the root mean square and the largest shift of each element are, in mÅ: S 26.2 and 53.2; K 15.6 and 20.5; As 23.4 and 38.8; Rb 28.5 and 40.8; Ag 26.5 and 28.7; Hg 14.2 and 14.4.

Strain 4. Less the offset, the relaxed stress is -0.012 -0.061 -0.012 0.137 0.007 0.010 GPa, and the opposite strain's -0.008 0.019 -0.028 -0.133 -0.009 -0.002. Half their difference is -0.002 -0.040 0.008 0.135 0.008 0.006 GPa. From the first points, with the atoms clamped, it is 0.004 -0.100 0.010 0.614 0.044 0.000 GPa. The atoms relaxed away from where the strain put them. Taking half the difference between the two signs, the root mean square and the largest shift of each element are, in mÅ: S 27.1 and 58.1; K 33.9 and 50.5; As 21.2 and 33.6; Rb 28.4 and 47.9; Ag 21.8 and 25.9; Hg 19.1 and 20.7.

Strain 5. Less the offset, the relaxed stress is 0.001 -0.026 0.004 0.007 0.078 0.015 GPa, and the opposite strain's -0.030 -0.007 -0.033 -0.007 -0.075 -0.008. Half their difference is 0.016 -0.009 0.018 0.007 0.076 0.012 GPa. From the first points, with the atoms clamped, it is -0.035 0.002 0.014 0.042 0.368 0.026 GPa. The atoms relaxed away from where the strain put them. Taking half the difference between the two signs, the root mean square and the largest shift of each element are, in mÅ: S 25.5 and 44.6; K 24.2 and 30.3; As 23.8 and 36.6; Rb 31.9 and 47.7; Ag 25.9 and 27.8; Hg 19.4 and 25.7.

Strain 6. Less the offset, the relaxed stress is 0.015 -0.061 -0.006 0.006 0.011 0.114 GPa, and the opposite strain's -0.042 0.022 -0.022 -0.005 -0.012 -0.098. Half their difference is 0.028 -0.041 0.008 0.005 0.012 0.106 GPa. From the first points, with the atoms clamped, it is 0.013 -0.077 0.047 -0.002 0.025 0.428 GPa. The atoms relaxed away from where the strain put them. Taking half the difference between the two signs, the root mean square and the largest shift of each element are, in mÅ: S 25.7 and 53.3; K 25.4 and 35.9; As 17.8 and 30.2; Rb 19.6 and 31.3; Ag 10.2 and 13.3; Hg 22.9 and 29.6.

### Checks

The energies give a second estimate of each strain's stiffness, ε·Cε/|ε|², which owes nothing to the stresses. It can be much noisier, since the number of plane waves changes in steps with the cell, and so is only a check against gross errors. The sag is the work done on a cell, by the trapezoid rule, less its rise in energy, as a mean over the two signs. It is near zero if the response is linear, and large if the atoms or electrons fell into another state.

| strain | stiffness from the stresses (GPa) | from the energies (GPa) | mean sag (meV/atom) | largest shift of an atom (mÅ) | largest stress that the fit misses (GPa) |
| --- | --- | --- | --- | --- | --- |
| 1 | 24.7 | 24.4 | 0.002 | 45.0 | 0.001 |
| 2 | 24.3 | 24.5 | -0.002 | 53.9 | 0.001 |
| 3 | 23.1 | 23.2 | -0.001 | 53.6 | 0.001 |
| 4 | 9.0 | 9.1 | -0.002 | 64.0 | 0.000 |
| 5 | 5.1 | 5.1 | 0.001 | 53.2 | 0.001 |
| 6 | 7.1 | 7.2 | -0.002 | 53.9 | 0.000 |

To test the k-mesh, strain 1's relaxed cells were calculated again on a 4×2×2 mesh, without relaxing further. Less the offset, the stress came out, in GPa, as:

```
strain 1          0.2288 0.1028 0.0873 -0.0015 0.0111 0.0242
strain 1 reversed -0.2654 -0.1355 -0.1244 0.0025 -0.0092 -0.0143
```

Divided by the strain's smallest component, 1%, the change in half their difference moves a constant by at most 0.07 GPa.

To test the strain's size, strain 6 was repeated at half of it.

For ε₆ = 0.75%, the points were:

```
point 1
DAV:  22    -0.710920903180E+03    0.19536E-05   -0.26495E-06  3144   0.659E-03
   1 F= -.71092090E+03 E0= -.71092090E+03  d E =-.734558E-89
  in kB      -0.54425    -0.02769    -0.71043    -2.18246     0.01393    -0.12286
  largest force 75.2 meV/Å
point 2
DAV:   9    -0.710926744500E+03   -0.25888E-05   -0.14059E-05  5136   0.149E-02
   1 F= -.71092674E+03 E0= -.71092674E+03  d E =-.395476E-87
  in kB      -0.65288    -0.19257    -0.55493    -0.52216    -0.03085    -0.07760
  largest force 25.4 meV/Å
point 3
DAV:  11    -0.710925938056E+03    0.26432E-06   -0.13570E-05  4104   0.110E-02
   1 F= -.71092594E+03 E0= -.71092594E+03  d E =-.548820E-84
  in kB      -0.54281    -0.21488    -0.41249    -0.48135     0.04377    -0.02106
  largest force 35.4 meV/Å
point 4
DAV:  10    -0.710926781260E+03   -0.21991E-05   -0.16984E-05  4096   0.141E-02
   1 F= -.71092678E+03 E0= -.71092678E+03  d E =-.144568E-84
  in kB      -0.59400    -0.23504    -0.50172    -0.67164     0.00202    -0.04976
  largest force 7.4 meV/Å
point 5
DAV:  14    -0.710926837637E+03    0.14363E-07   -0.18404E-07  2816   0.195E-03
   1 F= -.71092684E+03 E0= -.71092684E+03  d E =-.999120E-84
  in kB      -0.61483    -0.21025    -0.49381    -0.62378    -0.00999    -0.04637
  largest force 7.7 meV/Å
point 6
DAV:  14    -0.710926897704E+03   -0.32072E-07   -0.11261E-07  2816   0.180E-03
   1 F= -.71092690E+03 E0= -.71092690E+03  d E =-.473545E-83
  in kB      -0.62657    -0.20990    -0.49825    -0.58263    -0.01022    -0.05460
  largest force 1.6 meV/Å
point 7
DAV:  14    -0.710926897772E+03   -0.13970E-08   -0.15085E-08  2816   0.457E-04
   1 F= -.71092690E+03 E0= -.71092690E+03  d E =-.116624E-82
  in kB      -0.62826    -0.21135    -0.49952    -0.58256    -0.01012    -0.05454
  largest force 4.5 meV/Å
```

For ε₆ = −0.75%, the points were:

```
point 1
DAV:  19    -0.710921568275E+03   -0.20525E-05   -0.26533E-06  3080   0.101E-02
   1 F= -.71092157E+03 E0= -.71092157E+03  d E =-.193828E-90
  in kB      -0.44557    -0.82500    -0.28044     2.09697    -0.01112     0.13041
  largest force 74.3 meV/Å
point 2
DAV:   9    -0.710927317523E+03   -0.14569E-05   -0.15344E-05  4784   0.123E-02
   1 F= -.71092732E+03 E0= -.71092732E+03  d E =-.305685E-85
  in kB      -0.33529    -0.65904    -0.38839     0.41547     0.04888     0.07551
  largest force 22.9 meV/Å
point 3
DAV:  10    -0.710926949900E+03   -0.23833E-05   -0.79040E-06  4032   0.136E-02
   1 F= -.71092695E+03 E0= -.71092695E+03  d E =-.782721E-84
  in kB      -0.40540    -0.59357    -0.51017     0.45449    -0.01949     0.08152
  largest force 51.0 meV/Å
point 4
DAV:  10    -0.710927455397E+03   -0.17578E-05   -0.11034E-05  3992   0.113E-02
   1 F= -.71092746E+03 E0= -.71092746E+03  d E =-.110325E-83
  in kB      -0.39742    -0.61368    -0.41526     0.57584     0.01605     0.06502
  largest force 29.8 meV/Å
point 5
DAV:  14    -0.710927417517E+03    0.10125E-06   -0.95159E-07  2816   0.498E-03
   1 F= -.71092742E+03 E0= -.71092742E+03  d E =-.641793E-83
  in kB      -0.39918    -0.59997    -0.41754     0.59576     0.01319     0.06586
  largest force 25.0 meV/Å
point 6
DAV:  14    -0.710927508347E+03   -0.62209E-07   -0.25833E-07  2816   0.236E-03
   1 F= -.71092751E+03 E0= -.71092751E+03  d E =-.169961E-82
  in kB      -0.36688    -0.61791    -0.43310     0.53752     0.01562     0.06406
  largest force 11.4 meV/Å
point 7
DAV:  14    -0.710927518616E+03    0.55297E-09   -0.25987E-07  2816   0.271E-03
   1 F= -.71092752E+03 E0= -.71092752E+03  d E =-.928103E-82
  in kB      -0.34312    -0.63567    -0.41416     0.49820     0.03353     0.07978
  largest force 11.5 meV/Å
point 8
DAV:  14    -0.710927541778E+03   -0.44849E-07   -0.30188E-07  2816   0.260E-03
   1 F= -.71092754E+03 E0= -.71092754E+03  d E =-.593780E-82
  in kB      -0.35530    -0.63790    -0.42058     0.50771     0.02579     0.06617
  largest force 11.9 meV/Å
point 9
DAV:  14    -0.710927546363E+03    0.00000E+00   -0.24810E-07  2816   0.283E-03
   1 F= -.71092755E+03 E0= -.71092755E+03  d E =-.679023E-82
  in kB      -0.34069    -0.62238    -0.41800     0.50572     0.03024     0.06681
  largest force 7.0 meV/Å
point 10
DAV:  14    -0.710927549814E+03   -0.19791E-08   -0.14555E-07  2816   0.176E-03
   1 F= -.71092755E+03 E0= -.71092755E+03  d E =-.128558E-81
  in kB      -0.34121    -0.64353    -0.42172     0.49449     0.03029     0.07186
  largest force 3.2 meV/Å
point 11
DAV:  14    -0.710927549846E+03   -0.18626E-08   -0.17342E-08  2816   0.481E-04
   1 F= -.71092755E+03 E0= -.71092755E+03  d E =-.138614E-81
  in kB      -0.34059    -0.64335    -0.42118     0.49454     0.03014     0.07206
  largest force 1.9 meV/Å
```

Less the offset, the relaxed stress is 0.004 -0.037 -0.008 0.001 0.005 0.058 GPa, and the opposite strain's -0.024 0.006 -0.016 -0.003 -0.007 -0.049. Half their difference is 0.014 -0.022 0.004 0.002 0.006 0.054 GPa. Doubled, that is 0.029 -0.043 0.008 0.004 0.013 0.108 GPa, against the whole strain's 0.028 -0.041 0.008 0.005 0.012 0.106. The difference has a part of 0.0006 GPa that is common to the three normal stresses, and at most 0.0014 GPa besides. The first is read as noise in the pressure, which any strain would have, and over a normal strain of 1% it is 0.06 GPa in a constant. The second holds noise as well as any curvature, and over the whole strain's smallest component, 1.5%, it is 0.09 GPa.

### The tensor

A least-squares fit of a tensor with the crystal's symmetry to all these stresses has 15 to spare. It leaves at most 0.11 GPa unexplained in a constant, and a standard deviation of 0.06 GPa. With the atoms relaxed it is, in GPa:

```
    24.7     12.0     10.5     -0.2      1.0      1.9
    12.0     24.3     11.7     -2.7     -0.6     -2.8
    10.5     11.7     23.1      0.5      1.2      0.6
    -0.2     -2.7      0.5      9.0      0.5      0.4
     1.0     -0.6      1.2      0.5      5.1      0.8
     1.9     -2.8      0.6      0.4      0.8      7.1
```

With the atoms clamped it is:

```
    78.3     29.5     22.4      0.7     -2.3      0.9
    29.5     69.1     37.7     -6.3      0.2     -5.1
    22.4     37.7    125.9      1.1      1.0      3.2
     0.7     -6.3      1.1     40.9      2.9     -0.1
    -2.3      0.2      1.0      2.9     24.5      1.7
     0.9     -5.1      3.2     -0.1      1.7     28.5
```

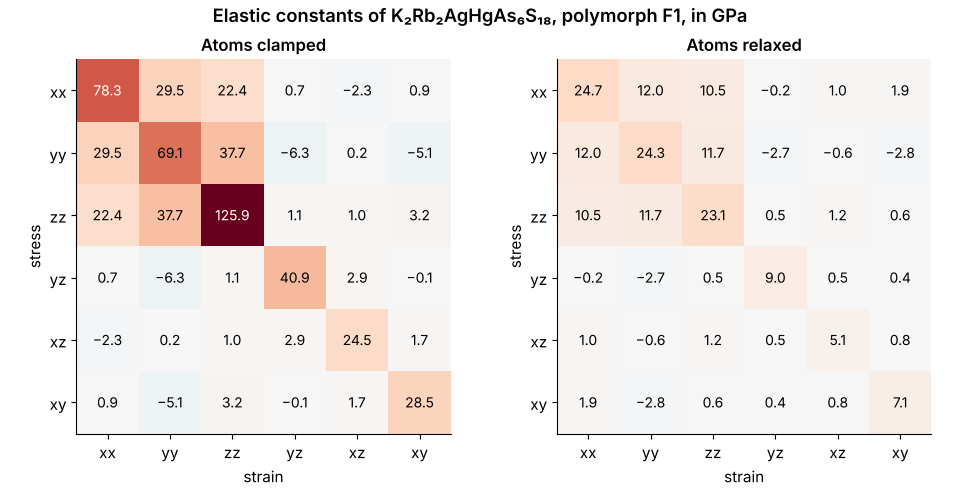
The elastic constants of polymorph F1 in GPa, with the atoms carried along by the strain (left) and after they relax (right). The atoms' own relaxation lowers the six diagonal constants by 65 to 82%.

The error bar of a constant is taken as the root of the summed squares of the fit's scatter, the change with the mesh and the change with the size of the strain, which is √(0.06² + 0.07² + 0.09²) = 0.13 GPa. A constant with an index of 1, 2 or 3 also has the noise in the pressure, which makes √(0.13² + 0.06²) = 0.14 GPa. It covers those alone, as far as the runs here test them. It leaves out the cutoff, the Fourier grids, the limit on forces, the stress left in the unstrained cell, the functional's error and the effect of temperature.

A crystal is mechanically stable if every strain costs energy, which needs all six eigenvalues to be positive in Kelvin's form, where each shear's row and column is multiplied by √2. They are 7.6, 9.5, 12.8, 16.3, 21.2 and 47.0 GPa. It is mechanically stable, since the tensor's least eigenvalue is 7.6 GPa, for a strain in the proportions ε₁ = −0.56, ε₂ = 1, ε₃ = −0.48, ε₄ = 0.42, ε₅ = 0.59, ε₆ = 1.06. This tests uniform strains only. The atoms relax within each strained cell's own size and symmetry, so an unstable vibration need not show.

### A polycrystal's moduli

The compliance is the tensor's inverse. In 1/TPa it is:

```
   61.68   -27.84   -12.73    -4.96    -8.67   -25.23
  -27.84    74.79   -27.32    21.07    13.70    36.13
  -12.73   -27.32    64.10   -10.88   -13.15   -10.28
   -4.96    21.07   -10.88   117.97    -5.71     4.75
   -8.67    13.70   -13.15    -5.71   205.77   -13.49
  -25.23    36.13   -10.28     4.75   -13.49   163.85
```

Voigt's bound gives every grain the same strain. With A = C₁₁ + C₂₂ + C₃₃ = 72.1, B = C₁₂ + C₁₃ + C₂₃ = 34.2 and D = C₄₄ + C₅₅ + C₆₆ = 21.2 GPa, the bulk modulus is (A + 2B)/9 = 15.6 GPa and the shear modulus (A − B + 3D)/15 = 6.8 GPa. Reuss's bound gives every grain the same stress. The same sums of the compliance are A′ = 200.57, B′ = -67.90 and D′ = 487.60 per TPa, so the bulk modulus is 1/(A′ + 2B′) = 15.4 GPa and the shear modulus 15/(4A′ − 4B′ + 3D′) = 5.9 GPa.

Hill's means of the two bounds are K = 15.5 GPa and G = 6.3 GPa. Young's modulus is then 9KG/(3K + G) = 16.7 GPa, and Poisson's ratio (3K − 2G)/(6K + 2G) = 0.320. The universal index of anisotropy comes from the ratios of the bounds, as 5 × 6.765/5.913 + 15.600/15.438 − 6 = 0.73, where an isotropic solid has 0.

Pugh's ratio K/G is 2.45. The larger it is, the more easily the crystal shears for its resistance to compression.

### How it depends on direction

Written with four indices, C_ijkl is the entry of Voigt's matrix, and S_ijkl is that of the compliance above, halved for each of its two pairs of indices that is a shear. Along a unit vector n, Young's modulus is 1/(S_ijkl n_i n_j n_k n_l), and the linear compressibility, by which a pressure shortens that direction, is S_ijkk n_i n_j. The shear modulus and Poisson's ratio also depend on a second direction at right angles, so the table has their ranges. The squares of the three sound speeds are the eigenvalues of C_ijkl n_j n_l over the density. The directions are those of the conventional cell.

| direction | Young's modulus (GPa) | linear compressibility (1/TPa) | shear modulus (GPa) | Poisson's ratio | sound speeds (km/s) |
| --- | --- | --- | --- | --- | --- |
| [1 0 0] | 16.2 | 21.11 | 4.8 to 6.3 | 0.20 to 0.46 | 1.21, 1.47, 2.75 |
| [0 1 0] | 16.7 | 19.56 | 4.7 to 8.2 | 0.16 to 0.51 | 1.23, 1.60, 2.87 |
| [0 0 1] | 15.0 | 24.17 | 4.8 to 9.0 | 0.17 to 0.47 | 1.22, 1.68, 2.64 |
| [1 1 0] | 11.3 | 19.90 | 7.4 to 9.7 | 0.33 to 0.45 | 1.53, 1.73, 2.62 |
| [1 −1 0] | 20.4 | 19.82 | 4.3 to 6.7 | 0.12 to 0.48 | 1.19, 1.49, 2.90 |
| [1 0 1] | 15.7 | 20.46 | 5.4 to 8.6 | 0.23 to 0.45 | 1.31, 1.70, 2.70 |
| [1 0 −1] | 12.1 | 26.51 | 6.0 to 8.2 | 0.25 to 0.43 | 1.35, 1.61, 2.50 |
| [0 1 1] | 19.0 | 25.58 | 4.0 to 7.6 | 0.08 to 0.43 | 1.11, 1.56, 2.73 |
| [0 1 −1] | 22.3 | 18.60 | 4.7 to 5.7 | 0.15 to 0.44 | 1.22, 1.38, 2.99 |
| [1 1 1] | 18.0 | 23.71 | 4.5 to 7.2 | 0.09 to 0.48 | 1.22, 1.54, 2.76 |
| [1 1 −1] | 19.7 | 20.62 | 4.6 to 5.8 | 0.11 to 0.48 | 1.24, 1.38, 2.91 |
| [1 −1 1] | 18.9 | 17.26 | 5.3 to 6.6 | 0.26 to 0.41 | 1.31, 1.47, 2.94 |
| [1 −1 −1] | 17.1 | 26.23 | 4.3 to 7.0 | 0.20 to 0.36 | 1.17, 1.51, 2.69 |

Over all directions, given as Cartesian unit vectors, Young's modulus runs from 10.8 GPa along (0.31, 0.94, 0.16) to 23.3 GPa along (-0.16, 0.81, -0.56), and the linear compressibility runs from 16.92 per TPa along (-0.58, 0.60, -0.55) to 27.42 per TPa along (-0.51, 0.25, 0.82). The shear modulus runs from 3.9 to 10.5 GPa, and Poisson's ratio from -0.02 to 0.63.

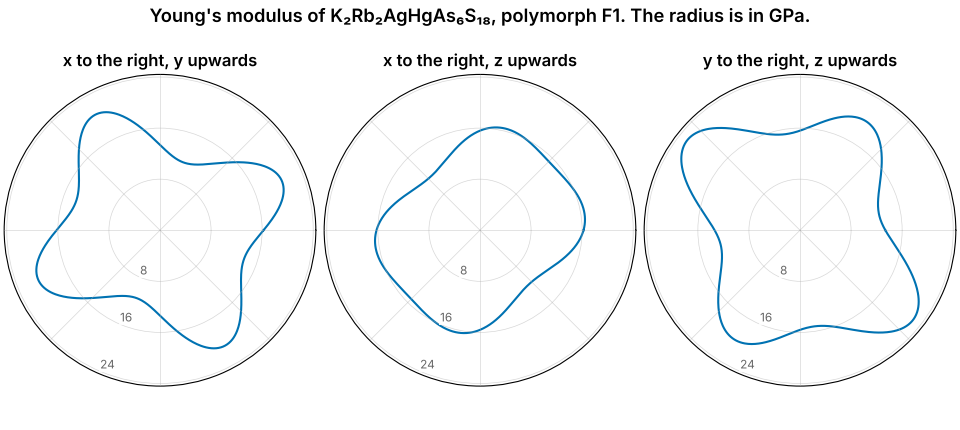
Young's modulus of polymorph F1 along each direction in the three Cartesian planes. An isotropic solid would give three equal circles. Over all directions, in these planes or not, it runs from 10.8 to 23.3 GPa.

### Sound and the Debye temperature

With the standard atomic masses, the cell's 3168.40 u in 1599.79 Å³ make a density ρ of 3.289 g/cm³. In a polycrystal the longitudinal speed is √((K + 4G/3)/ρ) = 2.700 km/s and the transverse √(G/ρ) = 1.388 km/s. With these as v_l and v_t, Debye's mean speed is v = [(2/v_t³ + 1/v_l³)/3]^(−1/3) = 1.555 km/s. Averaging the single crystal's own 1/v³ over directions gives 1.537 km/s instead. With 60 atoms in the cell, Debye's wave number is k_D = (6π² N/V)^(1/3) = 1.3047 per Å, and the Debye temperature is ħ k_D v/k_B = 155 K. It governs the lattice's heat capacity at low temperatures, and ignores the optical branches.

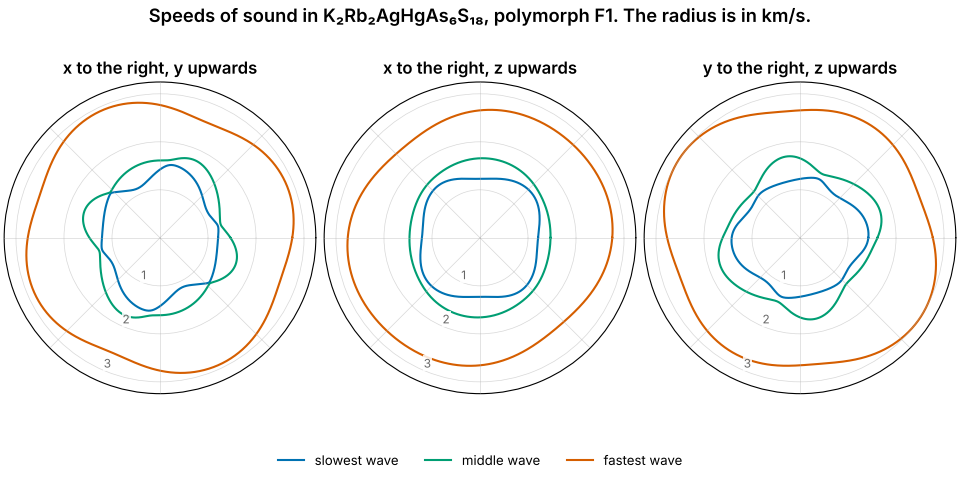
The phase speeds of the three sound waves of polymorph F1 along each direction in the three Cartesian planes. In these planes the slowest falls to 1.13 km/s, and the fastest reaches 3.01 km/s.

For error bars, the working above was repeated on 1,000 tensors. In each, every independent constant was shifted by a Gaussian draw with a standard deviation of 0.13 GPa. The noise in the pressure, 0.06 GPa, was drawn once for all the constants whose indices are both at most 3, and separately for each that has one such index. Half the range that holds the middle 68% of the results gives K = 15.5 ± 0.1 GPa, G = 6.3 ± 0.1 GPa, a Young's modulus of 16.7 ± 0.1 GPa, a Poisson's ratio of 0.320 ± 0.002, a longitudinal speed of 2.70 ± 0.01 km/s, a transverse speed of 1.39 ± 0.01 km/s and a Debye temperature of 155 ± 1 K. These leave out the uncertainty of Hill's mean itself, which the bounds put within ±0.1 GPa for K and ±0.4 GPa for G.

### Films

A film that is held to a substrate has an equal strain e in its plane and no stress on its faces. Its energy per volume is M e², where M is the plane's biaxial modulus, and its strain along the normal is proportional to e. The tensor gives these for the low-index planes:

| plane | biaxial modulus (GPa) | normal strain over e | energy at a misfit of 2% (meV/atom) |
| --- | --- | --- | --- |
| (1 0 0) | 27.2 | -0.82 | 1.8 |
| (0 1 0) | 19.9 | -1.12 | 1.3 |
| (0 0 1) | 25.1 | -0.97 | 1.7 |
| (1 1 0) | 26.5 | -0.85 | 1.8 |
| (1 0 1) | 25.6 | -0.85 | 1.7 |
| (1 0 −1) | 23.8 | -1.04 | 1.6 |
| (1 −1 0) | 21.6 | -1.03 | 1.4 |
| (0 1 1) | 29.0 | -0.84 | 1.9 |
| (0 1 −1) | 28.8 | -0.69 | 1.9 |
| (1 1 1) | 28.8 | -0.78 | 1.9 |
| (1 1 −1) | 25.9 | -0.88 | 1.7 |
| (1 −1 1) | 19.5 | -1.08 | 1.3 |
| (1 −1 −1) | 22.2 | -1.11 | 1.5 |

### How far to trust it

These are the constants of a perfect crystal at 0 K without vibrations. Warming usually softens a crystal, and pores soften a polycrystal much more. No error bar here covers the functional's own error. The cell has no centre of inversion, so a strain may polarise it. These constants are at zero electric field, and the sound speeds leave out the stiffening that such a polarisation would bring.

## Compression and biaxial strain of K2Rb2AgHgAs6S18, polymorph F1

The elastic constants hold for small strains. These calculations go further, to see how the crystal stiffens under pressure, which of its bonds give way, and what it would cost to hold it to a substrate. They also follow its gap.

This polymorph has several orderings, and the values are for one of them: F1-1, 60 atoms in P1, standing for 80% of the weight at 300 K.

### The set-up

The settings and the unstrained structure are those of the elastic constants: VASP with plane waves up to 600 eV and r²SCAN+rVV10, in a cell of 60 atoms with a 3×2×2 k-mesh. There is no spin polarisation or spin–orbit coupling. Normal stresses first have the finite basis's offset taken off, which the strained cells put at 0.058 GPa, with tension positive, times the unstrained volume over the cell's own. The unstrained cell keeps a stress of -0.008 -0.015 -0.012 -0.001 0.000 0.004 GPa, with tension positive and in the order xx, yy, zz, yz, xz, xy. All pressures, stresses and energies here are counted from the unstrained cell's. A gap is the least over the k-mesh and the two k-points at which an earlier k-mesh had its band edges, so an edge that moved elsewhere, or to another k-point that was equivalent before the strain, would be missed. The k-points are in the calculated cell's reciprocal vectors. A relaxation starts from a guess in the open learned potential PET-OMat, as far as that stays near the start, and DFT takes it to forces under 10 meV/Å, or 20 after eight points. One that doesn't get there may end by repeating its best geometry. For each point the listings have VASP's last cycle, its energy in eV and its stress, and then the largest force. The stress is in kbar, in the order xx, yy, zz, xy, yz, zx, and is positive in compression, so a tenth of the mean of the first three is a pressure in GPa. The unstrained cell's last point was:

```
DAV:  14    -0.710929251196E+03   -0.48021E-09   -0.17216E-08  2792   0.562E-04
   1 F= -.71092925E+03 E0= -.71092925E+03  d E =-.416050E-82
  in kB      -0.50316    -0.43446    -0.46768    -0.04265     0.00509     0.00055
```

The levels, in eV, are:

```
on the mesh  k = 0.0000 0.5000 0.5000  highest filled 2.2755  lowest empty 4.0546
on the mesh  k = 0.0000 0.0000 0.0000  highest filled 2.2468  lowest empty 4.0290
at an edge   k = 0.0000 0.5000 0.5000  highest filled 2.2756  lowest empty 4.0545
at an edge   k = 0.0000 0.0000 0.0000  highest filled 2.2469  lowest empty 4.0290
```

The gap is 4.0290 − 2.2756 = 1.7534 eV.

### Under pressure

At each pressure the cell and the atoms relax to the least enthalpy, E + PV. The cell keeps its atoms and whatever symmetry it has, so a transition that needs a larger or less symmetric one would not show. Space groups are those found within 0.01 Å.

At a target of 0.50 GPa the points were:

```
point 1
DAV:  18    -0.710859050100E+03   -0.15174E-05   -0.49306E-06  3464   0.105E-02
   1 F= -.71085905E+03 E0= -.71085905E+03  d E =-.462670E-12
  in kB       4.11572     4.34166     4.08985    -0.04436    -0.08158     0.12024
  largest force 32.9 meV/Å
point 2
DAV:  12    -0.710858164170E+03    0.59976E-06   -0.31270E-06  2976   0.873E-03
   1 F= -.71085816E+03 E0= -.71085816E+03  d E =-.102472E-10
  in kB       4.50527     4.56417     4.51696    -0.05207     0.03874    -0.01941
  largest force 15.1 meV/Å
point 3
DAV:   9    -0.710858355190E+03   -0.15239E-05   -0.24356E-06  3120   0.878E-03
   1 F= -.71085836E+03 E0= -.71085836E+03  d E =-.109033-105
  in kB       4.45149     4.54851     4.47988    -0.02685     0.01796     0.02397
  largest force 38.2 meV/Å
point 4
DAV:  11    -0.710857414509E+03    0.21268E-05   -0.95357E-06  4784   0.115E-02
   1 F= -.71085741E+03 E0= -.71085741E+03  d E =-.468776-100
  in kB       4.46994     4.55347     4.45721    -0.02115    -0.04897     0.05882
  largest force 32.1 meV/Å
point 5
DAV:   9    -0.710858215256E+03   -0.16927E-05   -0.19230E-05  5400   0.158E-02
   1 F= -.71085822E+03 E0= -.71085822E+03  d E =-.639787-100
  in kB       4.45840     4.51915     4.48600    -0.04424     0.00085     0.00612
  largest force 21.1 meV/Å
point 6
DAV:   9    -0.710857777725E+03   -0.25877E-05   -0.19337E-05  4560   0.131E-02
   1 F= -.71085778E+03 E0= -.71085778E+03  d E =-.396224E-99
  in kB       4.44440     4.52661     4.47672    -0.04239     0.00542     0.02002
  largest force 8.8 meV/Å
```

The last point's cell, positions and forces are:

```
  volume of cell :     1554.08
      direct lattice vectors                 reciprocal lattice vectors
     7.087754656 -0.017972453  0.005290170     0.141154530  0.028900479  0.009590776
    -2.970745519 14.515824773 -0.018779420     0.000171540  0.068931071  0.004353107
    -0.831893574 -0.952366077 15.113415291    -0.000049195  0.000075535  0.066168433

 POSITION                                       TOTAL-FORCE (eV/Angst)
 -----------------------------------------------------------------------------------
      3.90246     -0.69594     12.21376         0.001283     -0.000502     -0.000223
      1.96924      0.59704      3.91691        -0.000867     -0.001351     -0.001580
      2.74106      1.39202     14.31058         0.000187     -0.001574     -0.000873
      0.40247     12.06251      0.05410        -0.000458     -0.001169     -0.000455
      1.71604     13.56753      6.00715         0.000408     -0.000990      0.000110
     -2.00342     13.04691     10.24507         0.002681     -0.001432     -0.001712
     -0.25873     10.34450      9.43711         0.000502     -0.002025     -0.000616
     -0.05966     11.49758      7.71693         0.001962      0.000646      0.000783
      0.51425     12.73222      1.99767        -0.000643      0.000325      0.001487
      2.90981      0.79996      8.73718        -0.001742     -0.000096     -0.001818
      3.81455      3.12172      1.09100         0.001091      0.000736      0.002031
      2.97850      1.72667      6.90034        -0.000695      0.001172     -0.000335
      0.76344      3.28746     11.22569         0.000989     -0.000181      0.000745
      5.73147      5.13821      2.83923        -0.000312     -0.000649     -0.001130
     -0.65082      5.76716     13.07299         0.000066     -0.000591     -0.000353
     -0.85810      1.14739     14.05144        -0.001232     -0.001021     -0.000774
      1.34242      3.98466      5.16577        -0.000872     -0.000682      0.001024
      3.79191      4.89615      9.40226         0.001144     -0.000253      0.000123
     -0.55672      1.10719      8.82934        -0.000040     -0.000365     -0.000909
     -0.56076      2.18150      7.07315         0.001995     -0.000602      0.001676
      0.19424      2.77912      0.87708        -0.000686      0.001092      0.000821
     -0.53207      6.29624      8.02205         0.000008      0.000050     -0.000190
     -0.36266      6.60525     14.93287         0.000673      0.001736      0.001843
      0.39576      8.45995      4.81268        -0.001278      0.000595      0.000698
     -2.31028     10.00846     12.76621        -0.000717     -0.000534      0.001673
      2.49072      9.01743      1.87785        -0.000537      0.000654     -0.000600
      3.96294     12.55898      0.03315         0.000554     -0.000005      0.000321
      2.85228      5.28895     12.92625        -0.001488     -0.000902     -0.001116
     -1.74869     10.86655      4.38834         0.000295      0.001470      0.000584
      1.36887      7.71097     10.73956        -0.000518     -0.000736      0.000296
      3.40830      7.02478      7.01385        -0.000258     -0.001176      0.000152
      3.99327      7.81946      5.21529         0.000262      0.000244     -0.000570
      3.09464      6.09908     14.80369        -0.000534      0.000288     -0.000941
      3.17705     10.07013      9.35793        -0.000474     -0.000907     -0.000511
      4.11138     13.19119      1.98851        -0.000730     -0.000478      0.001234
      3.44395     11.07632      7.58338        -0.000602      0.001564     -0.000218
     -1.93081     13.22680     13.27748         0.002927     -0.000978      0.002746
     -2.14944      7.63466     10.57596        -0.000441      0.000496     -0.000568
      2.23554     10.93432      4.35105        -0.001096      0.000233      0.000748
     -1.41552      8.43933      2.30071         0.000761      0.000094      0.001067
      1.93234     -0.05753      1.86729         0.000604      0.000824      0.001565
      1.05286     -0.49675      8.30742         0.001962      0.001378      0.000742
      1.86692     12.73718      8.01175        -0.000174     -0.000879      0.001117
      4.38339     -0.23283     14.33010         0.000274      0.000816     -0.001786
      5.67284      4.47676      0.79752        -0.001631      0.000457      0.002248
      4.68975      5.11572      7.40331        -0.000339     -0.000296      0.001174
      1.40628      3.32856      7.28373        -0.000003     -0.002331     -0.001782
      0.91755      4.09677     13.26261        -0.000103     -0.000730     -0.000789
      1.58837      7.86921     14.86080        -0.001328      0.000124      0.001303
      1.33288      8.81031      8.81262         0.001063      0.002211      0.000493
     -1.40438      9.30784      5.91746        -0.000113      0.000116     -0.000267
     -2.39445      9.89585     14.91731         0.000197     -0.000193     -0.001699
      5.56517      1.59191      3.86289         0.000464     -0.000841      0.001531
      4.43023      2.52693     11.42118         0.000226      0.001543      0.000404
      2.15897      5.72465      2.41896         0.000227     -0.000232      0.000931
      1.34406     10.48760     12.38702        -0.000842      0.001055     -0.000248
      2.80450     13.42847     10.79306        -0.007565      0.001339     -0.004399
     -0.58377     12.90513      5.13626        -0.000057      0.000616     -0.000094
      1.14700      5.31240      9.77529         0.000611      0.001065     -0.002931
      0.70493      6.26157      5.67661         0.004960      0.001759     -0.002182
 -----------------------------------------------------------------------------------
    total drift:                                0.018314      0.023699     -0.004944
```

The levels, in eV, are:

```
on the mesh  k = 0.0000 0.5000 0.5000  highest filled 2.5237  lowest empty 4.2618
on the mesh  k = 0.0000 0.0000 0.0000  highest filled 2.4905  lowest empty 4.2274
at an edge   k = 0.0000 0.5000 0.5000  highest filled 2.5236  lowest empty 4.2618
at an edge   k = 0.0000 0.0000 0.0000  highest filled 2.4905  lowest empty 4.2274
```

The gap is 4.2274 − 2.5237 = 1.7037 eV.

At a target of 1.50 GPa the points were:

```
point 1
DAV:  15    -0.710414703590E+03   -0.13770E-05   -0.54221E-06  3696   0.178E-02
   1 F= -.71041470E+03 E0= -.71041470E+03  d E =-.103500E-28
  in kB      13.56260    13.85166    12.87415    -0.01583    -0.04862     0.24631
  largest force 137.0 meV/Å
point 2
DAV:  12    -0.710415484396E+03    0.11946E-05   -0.12659E-05  4592   0.157E-02
   1 F= -.71041548E+03 E0= -.71041548E+03  d E =-.608704E-25
  in kB      14.30778    14.41246    14.03020    -0.08154     0.08567    -0.13233
  largest force 73.1 meV/Å
point 3
DAV:  10    -0.710407171549E+03   -0.18410E-05   -0.34037E-06  3696   0.907E-03
   1 F= -.71040717E+03 E0= -.71040717E+03  d E =-.421661E-20
  in kB      14.82772    14.78802    14.80715    -0.07547     0.04406    -0.01927
  largest force 32.1 meV/Å
point 4
DAV:  13    -0.710418057590E+03   -0.37058E-06   -0.12462E-05  3848   0.108E-02
   1 F= -.71041806E+03 E0= -.71041806E+03  d E =-.143126E-18
  in kB      14.33605    14.37443    14.48694    -0.07627    -0.05660     0.02269
  largest force 36.5 meV/Å
point 5
DAV:  11    -0.710425497255E+03    0.51464E-06   -0.10103E-05  3752   0.152E-02
   1 F= -.71042550E+03 E0= -.71042550E+03  d E =-.321144E-18
  in kB      14.23913    14.34328    14.32580    -0.05330    -0.00836     0.00044
  largest force 23.3 meV/Å
point 6
DAV:  14    -0.710431540644E+03   -0.67579E-06   -0.65036E-06  3360   0.105E-02
   1 F= -.71043154E+03 E0= -.71043154E+03  d E =-.181604E-17
  in kB      14.25122    14.24857    14.16392    -0.03788     0.07358    -0.04715
  largest force 50.9 meV/Å
point 7
DAV:  10    -0.710426234980E+03   -0.19395E-05   -0.58212E-06  3528   0.975E-03
   1 F= -.71042623E+03 E0= -.71042623E+03  d E =-.188091E-17
  in kB      14.40509    14.45025    14.45759    -0.04478     0.03517     0.00287
  largest force 28.9 meV/Å
point 8
DAV:   9    -0.710419012625E+03   -0.22051E-05   -0.28130E-05  4456   0.139E-02
   1 F= -.71041901E+03 E0= -.71041901E+03  d E =-.591697E-17
  in kB      14.62023    14.68152    14.85858    -0.06354    -0.05204     0.08187
  largest force 53.7 meV/Å
point 9
DAV:  11    -0.710426826656E+03   -0.83591E-06   -0.82423E-06  3304   0.101E-02
   1 F= -.71042683E+03 E0= -.71042683E+03  d E =-.361668E-17
  in kB      14.54935    14.58277    14.60791    -0.05942    -0.00037     0.01427
  largest force 23.0 meV/Å
point 10
DAV:   8    -0.710431056537E+03   -0.12798E-05   -0.11993E-05  4080   0.173E-02
   1 F= -.71043106E+03 E0= -.71043106E+03  d E =-.406625E-17
  in kB      14.06192    14.12148    14.12394    -0.05864    -0.02948     0.00935
  largest force 48.5 meV/Å
point 11
DAV:   8    -0.710429885832E+03    0.12861E-05   -0.24297E-05  5440   0.278E-02
   1 F= -.71042989E+03 E0= -.71042989E+03  d E =-.444754E-17
  in kB      14.33297    14.40151    14.40554    -0.05092    -0.03479     0.01156
  largest force 22.6 meV/Å
point 12
DAV:  11    -0.710423428327E+03   -0.38033E-06   -0.37160E-06  2968   0.803E-03
   1 F= -.71042343E+03 E0= -.71042343E+03  d E =-.285152E-17
  in kB      14.31550    14.38311    14.34609    -0.03995     0.01852    -0.00106
  largest force 16.5 meV/Å
```

The last point's cell, positions and forces are:

```
  volume of cell :     1483.34
      direct lattice vectors                 reciprocal lattice vectors
     6.975700376 -0.008605547  0.036205951     0.143343032  0.029070035  0.009173115
    -2.905168625 14.342083061 -0.053326683     0.000062465  0.069754429  0.004544562
    -0.753174331 -0.965445824 14.828967999    -0.000349757  0.000179868  0.067429522

 POSITION                                       TOTAL-FORCE (eV/Angst)
 -----------------------------------------------------------------------------------
      3.86167     -0.71321     12.02971        -0.000409     -0.000151      0.000888
      1.89088      0.64399      3.88999        -0.000040      0.000290      0.000587
      2.69645      1.37920     14.08688         0.000092     -0.000866      0.001154
      0.38265     11.90578      0.03617         0.001097     -0.000948     -0.001266
      1.80776     13.42330      5.86317        -0.002390     -0.001640      0.001352
     -1.87548     12.88748     10.02394        -0.000980      0.002056      0.000526
     -0.21618     10.19284      9.25119        -0.000203      0.000611      0.002733
      0.02351     11.33991      7.53445         0.000906     -0.000111     -0.000085
      0.51389     12.58553      1.97128         0.001203      0.000346      0.002602
      2.96098      0.78213      8.59690         0.000560      0.001710     -0.000809
      3.69066      3.13650      1.14271         0.000202     -0.000137      0.001585
      3.09672      1.70623      6.76674         0.000271      0.001554      0.001854
      0.83458      3.11867     11.03630         0.001209      0.001470      0.000147
      5.56972      5.13831      2.90786        -0.001509     -0.000309     -0.001959
     -0.61622      5.62931     12.77852        -0.000192     -0.001245     -0.000428
     -0.80433      1.10466     13.85000        -0.000689     -0.000912      0.000842
      1.53039      3.93441      4.97514        -0.000099     -0.001654      0.004732
      3.84273      4.73441      9.22820         0.002276      0.000201      0.001459
     -0.49151      1.12163      8.61374         0.001372     -0.000557      0.001100
     -0.44263      2.14783      6.83479         0.001033      0.001188     -0.000056
      0.18164      2.74439      0.95651         0.000115      0.000596      0.000515
     -0.43393      6.17939      7.84278         0.001081      0.000352     -0.000415
     -0.33062      6.55619     14.59342        -0.000691     -0.000777      0.001839
      0.45238      8.35524      4.65821        -0.003160     -0.001194      0.001409
     -2.22325      9.84535     12.47437         0.000641     -0.000721      0.000430
      2.40972      9.00908      1.79887        -0.000409      0.000188     -0.001061
      3.83334     12.41227      0.05101         0.000198     -0.000251     -0.000539
      2.88121      5.15770     12.67890        -0.000012     -0.000604      0.000102
     -1.66828     10.76261      4.27998        -0.001935     -0.002499     -0.000148
      1.42445      7.55562     10.55068         0.000540      0.002341      0.001700
      3.41375      6.91327      6.91941        -0.002558     -0.000760      0.000864
      3.94480      7.75505      5.12764        -0.001650      0.001006      0.001985
      3.12990      6.04111     14.51654         0.000294      0.000211      0.000875
      3.21469      9.92922      9.20099         0.000098     -0.000170      0.001080
      4.00325     13.05751      1.99761         0.000118     -0.000417      0.002391
      3.51113     10.92203      7.42667        -0.000429     -0.000399     -0.000028
     -1.87747     13.03539     13.01685         0.000234      0.000415     -0.000346
     -2.06403      7.47163     10.35274        -0.001086     -0.000803      0.000049
      2.23085     10.82254      4.27278        -0.000501      0.000743     -0.000310
     -1.42604      8.34902      2.23900         0.001252      0.000564      0.000345
      1.86797     -0.03662      1.85201         0.002347      0.002680      0.000034
      1.11350     -0.49403      8.11926         0.000564     -0.000914      0.000338
      1.94000     12.57832      7.85663         0.000508      0.001634     -0.000299
      4.32189     -0.25678     14.14929         0.000030      0.001755     -0.000524
      5.56465      4.46544      0.87224         0.002221      0.000409      0.002438
      4.70255      4.99711      7.22199        -0.001717     -0.000073      0.000218
      1.51068      3.29376      7.09147        -0.001423     -0.000696     -0.005450
      0.95376      3.97658     13.05505         0.000525     -0.000790      0.000283
      1.62535      7.80689     14.50422         0.000528      0.002016      0.001072
      1.38243      8.66632      8.63150         0.000926     -0.003122     -0.001851
     -1.32125      9.19297      5.79501         0.000301     -0.000719     -0.000630
     -2.32914      9.72940     14.62306        -0.001015     -0.000051     -0.000746
      5.37077      1.61176      3.79748        -0.000332     -0.003927      0.000373
      4.44529      2.44789     11.27516         0.000065     -0.000305     -0.001380
      2.05614      5.75745      2.30744        -0.002102     -0.002245     -0.001266
      1.37232     10.35514     12.11964         0.001424      0.000868      0.003991
      2.79681     13.24166     10.53726        -0.003999     -0.006212     -0.007285
     -0.55368     12.81477      5.07574        -0.004187      0.001931     -0.003078
      1.19861      5.15129      9.59809         0.008228      0.014207     -0.001959
      0.80798      6.17369      5.53697         0.001262     -0.005161     -0.011974
 -----------------------------------------------------------------------------------
    total drift:                                0.000367      0.017046     -0.008785
```

The levels, in eV, are:

```
on the mesh  k = 0.0000 0.5000 0.5000  highest filled 2.9323  lowest empty 4.6056
on the mesh  k = 0.0000 0.0000 0.0000  highest filled 2.9034  lowest empty 4.5665
at an edge   k = 0.0000 0.5000 0.5000  highest filled 2.9325  lowest empty 4.6056
at an edge   k = 0.0000 0.0000 0.0000  highest filled 2.9034  lowest empty 4.5665
```

The gap is 4.5665 − 2.9325 = 1.6340 eV.

At a target of 3.00 GPa the points were:

```
point 1
DAV:  15    -0.709319122615E+03   -0.13500E-05   -0.12863E-05  4392   0.105E-02
   1 F= -.70931912E+03 E0= -.70931912E+03  d E =-.300030E-34
  in kB      28.06631    28.28864    27.37363     0.18142    -0.16235     0.78232
  largest force 147.2 meV/Å
point 2
DAV:  15    -0.709385210335E+03   -0.25608E-05   -0.18278E-05  5328   0.265E-02
   1 F= -.70938521E+03 E0= -.70938521E+03  d E =-.899030E-29
  in kB      29.16066    29.03711    28.18783    -0.15376     0.19056    -0.25785
  largest force 272.0 meV/Å
point 3
DAV:  11    -0.709366439828E+03    0.18655E-05   -0.16799E-05  5384   0.144E-02
   1 F= -.70936644E+03 E0= -.70936644E+03  d E =-.132910E-24
  in kB      29.57413    29.85826    30.06319    -0.08424     0.10972    -0.02336
  largest force 108.7 meV/Å
point 4
DAV:   9    -0.709366177784E+03   -0.26763E-05   -0.26746E-05  4792   0.148E-02
   1 F= -.70936618E+03 E0= -.70936618E+03  d E =-.131278E-22
  in kB      29.44877    29.44879    29.47599    -0.03326     0.03126     0.09207
  largest force 31.9 meV/Å
point 5
DAV:  11    -0.709376422213E+03    0.75901E-06   -0.13177E-05  4520   0.146E-02
   1 F= -.70937642E+03 E0= -.70937642E+03  d E =-.604055E-22
  in kB      29.26171    29.36358    29.23789    -0.04857     0.01366    -0.01158
  largest force 24.1 meV/Å
point 6
DAV:   9    -0.709377626432E+03   -0.24993E-05   -0.23551E-05  5184   0.185E-02
   1 F= -.70937763E+03 E0= -.70937763E+03  d E =-.569999E-22
  in kB      29.26672    29.39951    29.34014    -0.03469     0.04218    -0.00012
  largest force 10.6 meV/Å
point 7
DAV:  10    -0.709373101555E+03   -0.14187E-05   -0.15925E-06  2816   0.753E-03
   1 F= -.70937310E+03 E0= -.70937310E+03  d E =-.638611E-22
  in kB      29.35923    29.43720    29.42625    -0.03408     0.01009     0.00487
  largest force 16.2 meV/Å
point 8
DAV:   9    -0.709370730423E+03   -0.88051E-06   -0.62549E-06  3576   0.124E-02
   1 F= -.70937073E+03 E0= -.70937073E+03  d E =-.101685E-21
  in kB      29.38867    29.45097    29.43630    -0.03951     0.00008     0.00373
  largest force 6.5 meV/Å
```

The last point's cell, positions and forces are:

```
  volume of cell :     1407.30
      direct lattice vectors                 reciprocal lattice vectors
     6.847254426 -0.002189520  0.062032917     0.145973259  0.029360707  0.008837931
    -2.838785068 14.139846614 -0.087032206    -0.000020479  0.070747297  0.004757636
    -0.683347109 -0.977609117 14.534363883    -0.000623139  0.000298325  0.068793229

 POSITION                                       TOTAL-FORCE (eV/Angst)
 -----------------------------------------------------------------------------------
      3.80670     -0.73036     11.84570        -0.001082     -0.000644     -0.000408
      1.82459      0.67145      3.84641        -0.000653     -0.000548      0.000536
      2.64180      1.37042     13.85488        -0.001242      0.001207      0.000047
      0.35934     11.70717      0.00720         0.000202      0.000072     -0.000670
      1.89620     13.25343      5.70936         0.000294      0.000494     -0.000571
     -1.74789     12.71425      9.80539        -0.001867     -0.000904      0.000864
     -0.19554     10.02790      9.05506        -0.000552     -0.000380      0.000052
      0.08909     11.16567      7.34215        -0.000014      0.000917      0.000392
      0.51907     12.37738      1.93845         0.000839      0.000170      0.000981
      2.99059      0.77609      8.44406        -0.000166      0.000519     -0.001367
      3.58207      3.15532      1.19210        -0.002545     -0.001276     -0.000138
      3.18613      1.67919      6.61541        -0.000044      0.000465      0.001178
      0.88955      2.94616     10.84963        -0.000534     -0.000109      0.000519
      5.40675      5.12735      2.97101         0.001899      0.001021      0.004210
     -0.59284      5.49602     12.47130        -0.000653      0.000637     -0.000193
     -0.75163      1.05928     13.64559         0.001474      0.000190      0.000679
      1.66983      3.85775      4.75001         0.000689      0.001073     -0.001274
      3.88071      4.55361      9.05462        -0.000263      0.000236      0.000791
     -0.43803      1.15972      8.41311        -0.000681     -0.000474      0.000121
     -0.34302      2.12310      6.60754         0.000653      0.001121      0.000636
      0.19733      2.70179      1.04019         0.001648     -0.001552      0.000005
     -0.35243      6.04457      7.65493        -0.001190      0.000015      0.000601
     -0.30652      6.50793     14.23644         0.001190      0.000369     -0.000282
      0.47943      8.21732      4.49307         0.001033     -0.001064      0.000310
     -2.13704      9.67367     12.15295        -0.000761     -0.000568     -0.001789
      2.31770      8.97895      1.72697        -0.001184      0.000228     -0.003436
      3.68684     12.24547      0.05196        -0.000590      0.000778     -0.000631
      2.89114      5.02266     12.42596        -0.000223      0.000378      0.002160
     -1.60200     10.62833      4.17094        -0.000629      0.000049     -0.000354
      1.45211      7.38529     10.34630        -0.000790     -0.000519     -0.000264
      3.37775      6.77147      6.82332         0.001373     -0.000031     -0.000121
      3.85610      7.66656      5.04531        -0.000129     -0.000493      0.000651
      3.15583      5.96659     14.22300        -0.000421     -0.000564     -0.001449
      3.22425      9.76440      9.03216         0.000972     -0.000237      0.000075
      3.89483     12.88720      1.99203        -0.000124     -0.001279      0.000749
      3.55502     10.74903      7.26440         0.000667      0.000138     -0.000248
     -1.82768     12.81977     12.75257        -0.000238      0.000291     -0.000274
     -1.99012      7.29680     10.11106         0.000136     -0.000218     -0.000437
      2.20494     10.66331      4.21503        -0.000041     -0.000573      0.000794
     -1.44063      8.24870      2.16809        -0.001003     -0.001287      0.000087
      1.82592     -0.03750      1.82300         0.000668      0.001936     -0.000666
      1.14917     -0.47492      7.93382         0.001892      0.001575     -0.000659
      1.99368     12.40108      7.69438         0.001015     -0.002336     -0.000226
      4.24295     -0.27989     13.96834         0.001352      0.001252     -0.001510
      5.47454      4.44545      0.94273        -0.004836     -0.000625     -0.004223
      4.68383      4.85839      7.03405         0.001208     -0.000937      0.000088
      1.60125      3.26457      6.87214         0.000263     -0.002486     -0.000273
      0.96875      3.86098     12.84383         0.001811      0.000643     -0.000154
      1.66199      7.73175     14.14493         0.001665     -0.001298      0.003917
      1.40309      8.50496      8.43406         0.001220      0.001770      0.001131
     -1.25276      9.04755      5.67266        -0.002276      0.001283     -0.000508
     -2.28228      9.53996     14.29589        -0.000183      0.001024      0.001888
      5.20518      1.61195      3.72513        -0.001578     -0.000735      0.002394
      4.43465      2.36298     11.13099         0.000426     -0.000166      0.000100
      1.96051      5.77697      2.19233        -0.000932     -0.000147      0.000533
      1.38669     10.19980     11.83525         0.000611      0.000429      0.000195
      2.78452     13.03384     10.30278        -0.000856      0.002214     -0.000944
     -0.51716     12.68342      5.00267         0.003615     -0.000979     -0.001759
      1.24650      4.97324      9.40793         0.000580     -0.000034     -0.000820
      0.84725      6.04453      5.36892        -0.001115     -0.000033     -0.001034
 -----------------------------------------------------------------------------------
    total drift:                                0.005365      0.004247     -0.002086
```

The levels, in eV, are:

```
on the mesh  k = 0.0000 0.5000 0.5000  highest filled 3.4183  lowest empty 5.0228
on the mesh  k = 0.0000 0.0000 0.0000  highest filled 3.4122  lowest empty 4.9937
at an edge   k = 0.0000 0.5000 0.5000  highest filled 3.4183  lowest empty 5.0227
at an edge   k = 0.0000 0.0000 0.0000  highest filled 3.4123  lowest empty 4.9936
```

The gap is 4.9936 − 3.4183 = 1.5753 eV.

Together, the points are:

| pressure (GPa) | volume (Å³/atom) | energy (meV/atom) | a, b, c (Å) | space group | gap (eV) | Ag–S (Å) | As–S (Å) | Hg–S (Å) | K–S (Å) | Rb–S (Å) |
| --- | --- | --- | --- | --- | --- | --- | --- | --- | --- | --- |
| 0.000 | 26.663 | 0.00 | 7.1551, 14.9508, 15.3269 | P1 | 1.753 | 2.4674 | 2.2728 | 2.5601 | 3.3206 | 3.6015 |
| 0.497 | 25.901 | 1.19 | 7.0878, 14.8167, 15.1662 | P1 | 1.704 | 2.4651 | 2.2706 | 2.5558 | 3.2909 | 3.5592 |
| 1.486 | 24.722 | 8.43 | 6.9758, 14.6335, 14.8794 | P1 | 1.634 | 2.4640 | 2.2663 | 2.5485 | 3.2432 | 3.4965 |
| 2.997 | 23.455 | 25.98 | 6.8475, 14.4223, 14.5832 | P1 | 1.575 | 2.4592 | 2.2606 | 2.5390 | 3.1887 | 3.4287 |

By 3.00 GPa the crystal's lengths have changed by -4.18% on average, and its mean bond lengths by -0.33% for Ag–S, -0.54% for As–S, -0.82% for Hg–S, -3.97% for K–S and -4.80% for Rb–S. The columns of bonds follow the same pairs of atoms at every pressure, those that at rest are within 1.2 times an atom's nearest distance and under 1 Å longer than the sum of the covalent radii, or else under 1.1 times that sum, counting only a cation's distances to anions.

The Birch–Murnaghan equation of third order is P = (3K/2)(x⁷ − x⁵)[1 + (3/4)(K′ − 4)(x² − 1)], with x = (V₀/V)^(1/3). With V₀ held at 26.663 Å³/atom, a fit to 4 points gives K = 15.4 ± 0.2 GPa and K′ = 6.61 ± 0.21, where the error bars are the standard errors of the fit. It returns the pressures 0.000 0.491 1.490 2.996 GPa, and misses none by more than 0.006. A single crystal under pressure has the same stress everywhere, so K should equal Reuss's bound from the elastic tensor, which is 15.4 GPa.

The parabola through the three points nearest to zero pressure gives the gap a slope of -109.9 ± 8.6 meV/GPa. Against the logarithm of the volume the slope, which is the gap's deformation potential, is +1.80 ± 0.05 eV. The error bar is the largest change as further points join the fit.

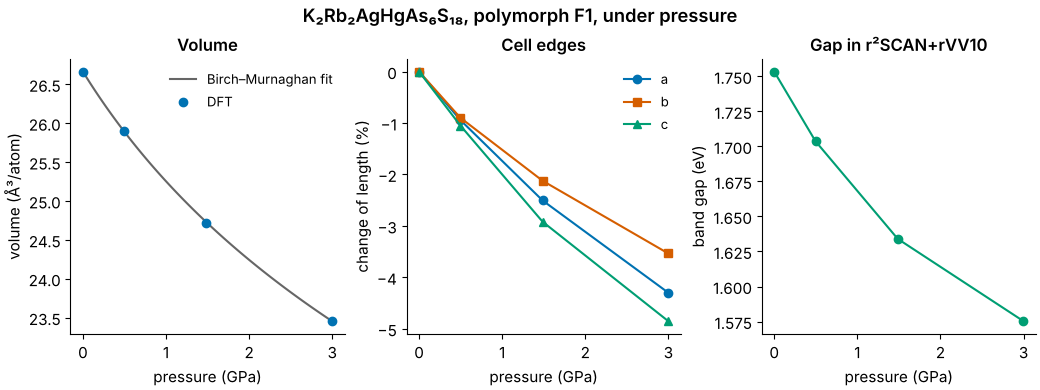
The volume of polymorph F1 against pressure (left), and the change in its cell's edges (middle) and its gap in DFT (right). That is the conventional P1 cell of these runs, whose a, b and c at rest are 7.16, 14.95 and 15.33 Å. At 3.00 GPa the volume is 12.0% smaller than at rest.

### As a strained film

The (0 0 1) planes are the lattice's most widely spaced, with the normal (0.00, 0.00, 1.00), and are the one orientation tried for a film. That plane is stretched or squeezed equally in all directions, as a substrate would hold it, with a positive misfit for a stretch, while the atoms, the thickness and the tilt of the cell's third axis relax. The cell is bulk crystal, with no surface or interface.

At a misfit of -2.0% the points were:

```
point 1
DAV:  19    -0.710809508343E+03   -0.25498E-06   -0.18435E-06  3040   0.655E-03
   1 F= -.71080951E+03 E0= -.71080951E+03  d E =-.231630E-80
  in kB       3.66223     3.93081    -1.13497    -0.67923     0.01024     0.00429
  largest force 68.5 meV/Å
point 2
DAV:  16    -0.710819743544E+03   -0.26492E-06   -0.35202E-06  3232   0.104E-02
   1 F= -.71081974E+03 E0= -.71081974E+03  d E =-.105884E-80
  in kB       4.93777     4.54440    -0.62734    -0.49149     0.05037     0.04930
  largest force 42.5 meV/Å
point 3
DAV:  12    -0.710822165466E+03    0.15570E-05   -0.32633E-06  3240   0.918E-03
   1 F= -.71082217E+03 E0= -.71082217E+03  d E =-.204779E-77
  in kB       4.88127     4.63376    -0.42221    -0.46122    -0.02198     0.00989
  largest force 11.8 meV/Å
point 4
DAV:  10    -0.710822536853E+03    0.28232E-05   -0.16251E-05  4696   0.198E-02
   1 F= -.71082254E+03 E0= -.71082254E+03  d E =-.593151E-77
  in kB       4.95505     4.56310    -0.50868    -0.48453    -0.00598    -0.01778
  largest force 6.3 meV/Å
```

The last point's cell, positions and forces are:

```
  volume of cell :     1569.59
      direct lattice vectors                 reciprocal lattice vectors
     7.011973406 -0.017247006 -0.006934340     0.142694564  0.029230388  0.009568147
    -2.937937695 14.354247321 -0.036839726     0.000175752  0.069712877  0.004330349
    -0.848277503 -0.967237238 15.605666397     0.000063821  0.000177557  0.064093763

 POSITION                                       TOTAL-FORCE (eV/Angst)
 -----------------------------------------------------------------------------------
      3.84137     -0.71405     12.63377         0.002438      0.001808     -0.000721
      2.05592      0.51747      3.93692        -0.001139      0.000279      0.000236
      2.67389      1.38719     14.76071         0.001797      0.000095     -0.000229
      0.39165     11.81757      0.00462         0.002173      0.002027      0.000767
      1.76116     13.38096      6.22593        -0.001186     -0.003287     -0.000037
     -1.97394     12.99590     10.59776        -0.000342      0.003600     -0.001206
     -0.29634     10.26909      9.72232         0.000450      0.000544     -0.001286
     -0.09242     11.39621      7.98743        -0.000202     -0.001395      0.001183
      0.50581     12.39816      1.97437         0.004120      0.000652     -0.001924
      2.87407      0.79651      8.92691        -0.000295      0.000329     -0.001268
      3.80966      3.08982      1.05951        -0.000049     -0.000703     -0.000121
      2.90934      1.61275      7.03592        -0.000301      0.001810     -0.000460
      0.67341      3.28621     11.63750         0.000064     -0.002915      0.000991
      5.72027      5.08398      2.82462         0.002426      0.000997      0.000951
     -0.68393      5.81492     13.52732        -0.001057      0.000932      0.001099
     -0.85901      1.13224     14.49045         0.000472     -0.000447     -0.000508
      1.23080      3.86090      5.27879         0.001999      0.001068     -0.002512
      3.70959      4.86112      9.71744        -0.002062     -0.002685      0.000040
     -0.56981      1.21983      9.15733        -0.002099      0.000615     -0.001059
     -0.58554      2.18073      7.33820        -0.000923     -0.000391      0.001547
      0.24538      2.73568      0.83359        -0.000719      0.000407      0.001984
     -0.53615      6.16955      8.24055        -0.000538      0.000767     -0.002589
     -0.39791      6.56160     15.42499        -0.001074     -0.001089     -0.000048
      0.41168      8.35411      5.00729         0.000575     -0.000628     -0.002747
     -2.36142      9.85223     13.17751        -0.002445     -0.001778     -0.003023
      2.46653      8.90582      1.94059         0.001126      0.001469      0.004099
      3.90308     12.43139     -0.01086        -0.003205      0.000891     -0.000224
      2.79963      5.29228     13.37323         0.000893      0.000753     -0.000933
     -1.73997     10.75128      4.60790        -0.000347      0.001337      0.000027
      1.25086      7.60908     11.05347         0.001697     -0.000946     -0.000012
      3.32125      6.93598      7.21081        -0.000429      0.000593      0.000723
      3.99531      7.61298      5.39460        -0.002134      0.001937     -0.001504
      3.04312      5.99413     15.29594         0.000833     -0.000314     -0.000538
      3.12043      9.92378      9.65993        -0.002551     -0.000970      0.003843
      4.07699     13.01108      1.95883        -0.002280     -0.002492      0.002209
      3.40546     10.88316      7.86316         0.001590      0.000810      0.000547
     -1.94564     13.02793     13.67653         0.002815     -0.001411      0.001513
     -2.13803      7.54314     10.92211        -0.000141     -0.000860     -0.001402
      2.21706     10.80643      4.45282         0.000809     -0.000320      0.000052
     -1.31517      8.44539      2.40178        -0.000943     -0.000834     -0.000527
     -0.94828     14.20693      1.85029         0.000224      0.002203     -0.003292
      0.96569     -0.46041      8.64108        -0.004044      0.000812      0.003255
      1.86550     12.58660      8.25272         0.001220     -0.004751     -0.003357
      4.31009     -0.24209     14.75545        -0.003031     -0.004192      0.002806
      5.66384      4.44512      0.77004        -0.001542     -0.001361     -0.000755
      4.56851      5.01992      7.69089         0.002256      0.001447     -0.000241
      1.41185      3.28390      7.41885        -0.001342     -0.001439      0.003351
      0.85275      4.10991     13.67053        -0.000559      0.001197     -0.000671
      1.57088      7.79210     15.40512        -0.000388     -0.003115     -0.003156
      1.26016      8.69228      9.11893        -0.000341      0.001342      0.000319
     -1.39052      9.17274      6.11940         0.006212      0.000822     -0.001012
     -2.45467      9.70272     15.32771         0.001034      0.000532      0.002496
      5.59571      1.58153      3.99336        -0.000178      0.000249     -0.001083
      4.27314      2.50192     11.79032         0.000038     -0.001528     -0.000098
      2.17999      5.63260      2.52594        -0.001561     -0.000782     -0.000939
      1.26116     10.31543     12.76481        -0.000393     -0.000296     -0.000489
      2.74598     13.28865     11.13764        -0.002305      0.001708      0.001385
     -0.50562     12.75500      5.29795         0.000355      0.001253      0.001495
      1.07073      5.20197     10.05482         0.004091      0.001490      0.000671
      0.64888      6.13844      5.83347         0.000441      0.004154      0.002385
 -----------------------------------------------------------------------------------
    total drift:                               -0.002756      0.007959      0.000878
```

The levels, in eV, are:

```
on the mesh  k = 0.0000 0.5000 0.5000  highest filled 2.4468  lowest empty 4.2343
on the mesh  k = 0.0000 0.0000 0.0000  highest filled 2.4228  lowest empty 4.2283
at an edge   k = 0.0000 0.5000 0.5000  highest filled 2.4468  lowest empty 4.2343
at an edge   k = 0.0000 0.0000 0.0000  highest filled 2.4228  lowest empty 4.2283
```

The gap is 4.2283 − 2.4468 = 1.7815 eV.

At a misfit of +2.0% the points were:

```
point 1
DAV:  16    -0.710549758962E+03   -0.97694E-06   -0.40936E-06  3408   0.106E-02
   1 F= -.71054976E+03 E0= -.71054976E+03  d E =-.741842E-89
  in kB     -19.26886   -18.03747   -11.62262     0.67018     0.82739     0.32249
  largest force 468.3 meV/Å
point 2
DAV:  15    -0.710809000991E+03    0.86489E-06   -0.10916E-05  4240   0.805E-03
   1 F= -.71080900E+03 E0= -.71080900E+03  d E =-.720292E-85
  in kB      -7.02308    -6.95455    -2.00759     0.20649     0.26451     0.11609
  largest force 48.4 meV/Å
point 3
DAV:  25    -0.710832757340E+03    0.26386E-05   -0.84425E-06  4608   0.997E-03
   1 F= -.71083276E+03 E0= -.71083276E+03  d E =-.125051E-85
  in kB      -6.37853    -6.01428    -1.82342     0.20654     0.10150     0.04370
  largest force 58.2 meV/Å
point 4
DAV:  17    -0.710817698654E+03   -0.20031E-05   -0.14242E-05  5008   0.156E-02
   1 F= -.71081770E+03 E0= -.71081770E+03  d E =-.979594E-98
  in kB      -4.21596    -3.02986     1.68210     0.27577     0.06539    -0.09607
  largest force 183.0 meV/Å
point 5
DAV:  16    -0.710835049826E+03    0.18116E-05   -0.81454E-06  3752   0.114E-02
   1 F= -.71083505E+03 E0= -.71083505E+03  d E =-.152202E-90
  in kB      -5.24067    -4.46229     0.19794     0.22972    -0.05477    -0.03642
  largest force 16.5 meV/Å
point 6
DAV:  21    -0.710835051201E+03    0.35760E-06   -0.71329E-06  3624   0.798E-03
   1 F= -.71083505E+03 E0= -.71083505E+03  d E =-.279912E-99
  in kB      -5.25544    -4.47532     0.13667     0.23035    -0.04839    -0.02770
  largest force 25.7 meV/Å
point 7
DAV:  10    -0.710837199511E+03    0.27179E-05   -0.83704E-06  3816   0.120E-02
   1 F= -.71083720E+03 E0= -.71083720E+03  d E =-.573233E-96
  in kB      -5.76457    -5.23958    -0.76969     0.16337     0.04211    -0.02640
  largest force 50.6 meV/Å
point 8
DAV:  12    -0.710835677383E+03   -0.31607E-06   -0.14713E-05  4880   0.244E-02
   1 F= -.71083568E+03 E0= -.71083568E+03  d E =-.587883E-92
  in kB      -5.36231    -5.01957    -0.92324     0.10636     0.10769     0.00536
  largest force 29.1 meV/Å
point 9
DAV:  11    -0.710836792528E+03    0.25807E-05   -0.25099E-05  5288   0.246E-02
   1 F= -.71083679E+03 E0= -.71083679E+03  d E =-.364230E-92
  in kB      -5.27794    -4.83685    -0.66843     0.09909     0.04187    -0.00256
  largest force 22.9 meV/Å
point 10
DAV:  12    -0.710837144772E+03    0.27407E-06   -0.94044E-06  3984   0.110E-02
   1 F= -.71083714E+03 E0= -.71083714E+03  d E =-.202302E-97
  in kB      -5.15711    -4.52628    -0.14885     0.19209    -0.04296     0.01340
  largest force 32.7 meV/Å
point 11
DAV:  13    -0.710837842902E+03    0.24490E-05   -0.22892E-05  5840   0.163E-02
   1 F= -.71083784E+03 E0= -.71083784E+03  d E =-.192254E-97
  in kB      -5.18572    -4.54158    -0.21870     0.22142    -0.04503     0.00301
  largest force 26.5 meV/Å
point 12
DAV:  11    -0.710833296923E+03   -0.89814E-07   -0.22606E-05  5408   0.116E-02
   1 F= -.71083330E+03 E0= -.71083330E+03  d E =-.985530-103
  in kB      -5.78673    -5.33102    -1.00080     0.21191    -0.03690    -0.04728
  largest force 131.7 meV/Å
point 13
DAV:  14    -0.710837966534E+03    0.90955E-06   -0.23927E-05  5672   0.179E-02
   1 F= -.71083797E+03 E0= -.71083797E+03  d E =-.344261E-95
  in kB      -5.17934    -4.68634    -0.39149     0.19814     0.03997     0.01218
  largest force 26.5 meV/Å
point 14
DAV:  12    -0.710838343950E+03    0.59081E-08   -0.26129E-06  3008   0.798E-03
   1 F= -.71083834E+03 E0= -.71083834E+03  d E =-.123529E-93
  in kB      -5.27959    -4.77916    -0.56855     0.17432     0.01099     0.01645
  largest force 12.1 meV/Å
```

The last point's cell, positions and forces are:

```
  volume of cell :     1634.37
      direct lattice vectors                 reciprocal lattice vectors
     7.298161177 -0.017936640 -0.000429717     0.137090246  0.028019214  0.009634192
    -3.057786263 14.940169092  0.060293521     0.000164783  0.066951094  0.004033648
    -0.869483355 -0.901167420 14.993233611     0.000003266 -0.000268433  0.066680808

 POSITION                                       TOTAL-FORCE (eV/Angst)
 -----------------------------------------------------------------------------------
      4.04604     -0.63610     12.06606         0.001453      0.000046      0.000852
      1.91182      0.57176      3.96304         0.000402     -0.000641     -0.002680
      2.89019      1.45052     14.17682         0.000631     -0.000455      0.000767
      0.42996     12.56803      0.14842        -0.000633     -0.000337      0.000024
      1.63493     13.94470      5.96738        -0.000358     -0.000550      0.000796
     -2.15087     13.42099     10.17792         0.002030      0.001276      0.000877
     -0.22284     10.68717      9.42856         0.000322     -0.000404     -0.000245
     -0.06957     11.85710      7.71175         0.000614     -0.000723      0.000521
      0.49026     13.26946      2.08899         0.000214     -0.000168     -0.001967
      2.90342      0.82160      8.70694        -0.000434      0.000380     -0.001582
      3.96026      3.15111      1.07581         0.000002      0.000081     -0.000943
      2.98623      1.88124      6.94305         0.000322     -0.002394      0.001564
      0.77865      3.54913     11.08540        -0.000373      0.003789     -0.001414
      5.92981      5.18762      2.81626        -0.000428     -0.000470     -0.001717
     -0.61681      5.94118     13.01881         0.000750     -0.000470      0.000350
     -0.90729      1.24569     13.88476         0.000941      0.000210     -0.000165
      1.42832      4.25783      5.31690        -0.000167      0.001249     -0.000288
      3.86068      5.20415      9.37945         0.005551      0.001265     -0.000195
     -0.57993      1.09052      8.72470         0.001026      0.000926     -0.002034
     -0.56474      2.30120      7.05272         0.000869     -0.001573      0.000407
      0.14176      2.85680      0.82793        -0.001011      0.000286     -0.000819
     -0.58433      6.58984      8.06833         0.003590     -0.001446      0.001816
     -0.32910      6.76436     14.88791        -0.000256     -0.000100      0.000133
      0.35688      8.71171      4.81786         0.000247     -0.001458      0.000211
     -2.29963     10.44978     12.74081         0.000200      0.000741      0.000609
      2.63002      9.13942      1.92468        -0.001001     -0.000191     -0.000932
      4.18820     12.93662      0.07592         0.001338     -0.000025      0.001078
      2.89060      5.44402     12.83961        -0.001106     -0.000506      0.000439
     -1.79346     11.13945      4.34496        -0.000405      0.000434      0.001101
      1.45744      8.06687     10.70993        -0.003113     -0.000170     -0.001853
      3.55717      7.33281      7.02263         0.000375      0.000973     -0.001488
      4.12054      8.15314      5.22799         0.000643     -0.000261      0.002072
      3.13392      6.27124     14.71224        -0.000674     -0.000342     -0.000910
      3.22696     10.45606      9.29705        -0.000690     -0.000629     -0.001416
      4.25574     13.57539      2.03622         0.001079      0.000116     -0.002048
      3.44571     11.49612      7.53254        -0.000028     -0.000804      0.001900
     -1.94152     13.75081     13.21542         0.000612      0.000380      0.000120
     -2.23640      8.00008     10.53854         0.000309      0.000266     -0.000768
      2.30408     11.22363      4.33143         0.000269     -0.001050      0.001558
     -1.48385      8.57921      2.30098         0.000151     -0.001245      0.000015
      1.90815     -0.01720      1.89563         0.002687      0.001678      0.002479
      1.05767     -0.48101      8.19557        -0.000987      0.001126      0.000068
      1.84436     13.13317      7.97434         0.001301      0.001488      0.000848
      4.55490     -0.15883     14.17190        -0.001124      0.000075      0.001772
      5.80880      4.53918      0.77540        -0.000166     -0.001431      0.000348
      4.83349      5.42502      7.41344        -0.003843     -0.001256     -0.002585
      1.39490      3.46409      7.38716        -0.000365     -0.000864     -0.000572
      0.94507      4.25503     13.15719         0.000804      0.000660     -0.001329
      1.62192      8.03752     14.79092        -0.002225     -0.003385      0.000833
      1.38379      9.17126      8.78440         0.002190      0.001714     -0.000119
     -1.44782      9.61260      5.90337         0.001003     -0.001176     -0.000204
     -2.36607     10.37354     14.89428        -0.001584      0.000966     -0.000769
      5.72063      1.55620      3.84086         0.000391     -0.000607     -0.001224
      4.57285      2.65972     11.23064         0.001076     -0.000945      0.001443
      2.22895      5.78063      2.44020        -0.001163      0.000061     -0.003303
      1.43378     10.88754     12.39904         0.000338      0.000293     -0.000634
      2.89190     13.88337     10.76787         0.003290      0.001483      0.003063
     -0.65458     13.20308      5.10950        -0.006202      0.000392     -0.000071
      1.20717      5.67244      9.77594        -0.011821     -0.001266      0.002496
      0.72619      6.53952      5.75393         0.003140      0.004991      0.003710
 -----------------------------------------------------------------------------------
    total drift:                               -0.009464     -0.005062      0.007672
```

The levels, in eV, are:

```
on the mesh  k = 0.0000 0.5000 0.5000  highest filled 2.0897  lowest empty 3.8570
on the mesh  k = 0.0000 0.0000 0.0000  highest filled 2.0631  lowest empty 3.8277
at an edge   k = 0.0000 0.5000 0.5000  highest filled 2.0898  lowest empty 3.8570
at an edge   k = 0.0000 0.0000 0.0000  highest filled 2.0631  lowest empty 3.8276
```

The gap is 3.8276 − 2.0898 = 1.7378 eV.

The stress that the unstrained cell keeps does work on any strain, which would favour one sign. So the strain energy is the energy less V₀ σ₀:ε, where ε is the whole strain of the relaxed cell. Together, the points are:

| misfit (%) | energy (meV/atom) | strain energy (meV/atom) | from the elastic tensor (meV/atom) | mean tension in the plane (GPa) | strain along the normal (%) | space group | gap (eV) |
| --- | --- | --- | --- | --- | --- | --- | --- |
| -2.0 | 1.78 | 1.74 | 1.67 | -0.524 | 2.16 | P1 | 1.782 |
| 0.0 | 0.00 | 0.00 | 0.00 | 0.000 | 0.00 | P1 | 1.753 |
| 2.0 | 1.52 | 1.56 | 1.67 | 0.457 | -1.81 | P1 | 1.738 |

The elastic tensor gives this plane a biaxial modulus M of 25.1 GPa, an energy of M e² per volume, and a strain along the normal of -0.97 e. The strain energies depart from that as the response stops being linear.

A strain can split a band edge or change which band it is, so the gap's slope is given for each side, from the unstrained point and the nearest other. For each 1% by which the misfit rises it is -14 meV when squeezed and -8 meV when stretched.

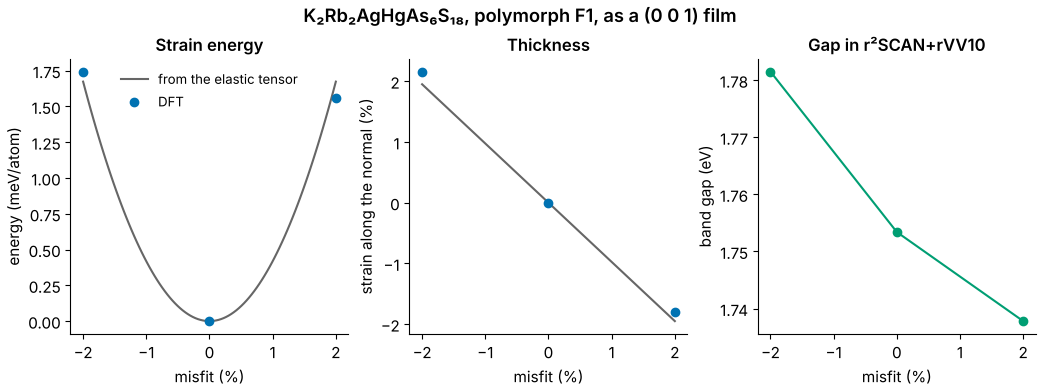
The strain energy of polymorph F1 when its (0 0 1) plane is stretched or squeezed equally in all directions (left), and its strain along the normal (middle) and its gap in DFT (right). The grey lines are what the elastic tensor predicts.

### How far to trust it

The error bars are those of the fits, and leave out the functional's error and the effect of temperature. These runs follow this polymorph alone, in its own cell and symmetry, so they would miss most transitions. These gaps are those of r²SCAN+rVV10, which are usually too small, so their changes mean more than their sizes.

## Ideal strength of K2Rb2AgHgAs6S18, polymorph F1

The ideal strength is the highest stress that a perfect crystal bears before it gives way. A real one fails at its flaws far sooner, but the ideal strength sets the limit, and shows which bonds go first and whether shear or tension is the easier way to fail.

This polymorph has several orderings, and the values are for one of them: F1-1, 60 atoms in P1, standing for 80% of the weight at 300 K.

The settings and the unstrained structure are those of the elastic constants: VASP with plane waves up to 600 eV and r²SCAN+rVV10, in a cell of 60 atoms with a 3×2×2 k-mesh. There is no spin polarisation or spin–orbit coupling. A load is applied in steps, each to the last one's relaxed cell. One strain is imposed, and the other five and the atoms relax until those stresses match the unstrained cell's, to forces under 10 meV/Å, or 20 after eight points. A relaxation starts from a guess in the open learned potential PET-OMat, where that stays near the start. That guess could break a bond too soon, so where the stress falls by over 3% straight after its highest, the step is done again without it. A load ends once its stress has fallen by about 2% from its highest, or after twelve steps, or at a step that doesn't settle. So only the first peak is found, which may be a slip or a change of structure rather than a fracture. The first pull is across the most widely spaced planes. The shear slides the most widely spaced planes along their shortest repeat, in one sense only. The cell keeps whatever symmetry the load leaves it, so a weaker way of failing that breaks that symmetry, or needs a larger cell, would be missed. The numbers of k-points and of points in the Fourier grids stay as they were, so along a stretch the k-mesh gets finer and the grids coarser.

For each point the listings have VASP's last cycle, its energy in eV and its stress, and then the largest force. The stress is in kbar, in the order xx, yy, zz, xy, yz, zx, and is positive in compression. In the tables it is multiplied by −0.1 and resolved on the load. It is the true stress, and the strain is the engineering one. Normal stresses first have the finite basis's offset taken off, which is 0.058 GPa, with tension positive, times the unstrained volume over the cell's own. The unstrained cell keeps a stress of -0.008 -0.015 -0.012 -0.001 0.000 0.004 GPa, with tension positive and in the order xx, yy, zz, yz, xz, xy. Indices are the conventional cell's, and Cartesian directions refer to the frame that has x along a and y in the plane of a and b. The unstrained cell's last point was:

```
DAV:  14    -0.710929251196E+03   -0.48021E-09   -0.17216E-08  2792   0.562E-04
   1 F= -.71092925E+03 E0= -.71092925E+03  d E =-.416050E-82
  in kB      -0.50316    -0.43446    -0.46768    -0.04265     0.00509     0.00055
```

Gaps are followed on the k-mesh alone, whose points are in the calculated cell's reciprocal vectors, so the true one may be smaller.

The levels, in eV, are:

```
on the mesh  k = 0.0000 0.5000 0.5000  highest filled 2.2755  lowest empty 4.0546
on the mesh  k = 0.0000 0.0000 0.0000  highest filled 2.2468  lowest empty 4.0290
```

The gap is 4.0290 − 2.2755 = 1.7535 eV.

### The pull across (0 0 1)

In Cartesian axes the pull is along (0.00, 0.00, 1.00). Each step adds a strain of 4% to the last cell.

Step 1:

```
point 1
DAV:  19    -0.710709427812E+03    0.19204E-05   -0.26027E-06  3584   0.126E-02
   1 F= -.71070943E+03 E0= -.71070943E+03  d E =-.307159E-95
  in kB       0.19278    -0.65787    -2.04336     0.31736    -0.08960    -0.17738
  largest force 96.7 meV/Å
point 2
DAV:  13    -0.710767349335E+03    0.27787E-05   -0.25763E-05  7072   0.315E-02
   1 F= -.71076735E+03 E0= -.71076735E+03  d E =-.114391E-98
  in kB      -0.56728    -0.62939    -3.58771     0.14793     0.05708    -0.07391
  largest force 83.4 meV/Å
point 3
DAV:  27    -0.710793521580E+03    0.21617E-05   -0.61957E-06  3680   0.122E-02
   1 F= -.71079352E+03 E0= -.71079352E+03  d E =-.163699E-94
  in kB      -0.71383    -1.20011    -4.93662     0.23778     0.01646    -0.06423
  largest force 67.6 meV/Å
point 4
DAV:  21    -0.710807803973E+03    0.17742E-06   -0.28019E-06  3016   0.669E-03
   1 F= -.71080780E+03 E0= -.71080780E+03  d E =-.663327E-85
  in kB      -0.47239    -0.74519    -5.85979    -0.14089     0.04276    -0.00918
  largest force 116.8 meV/Å
point 5
DAV:  13    -0.710815038767E+03   -0.21895E-05   -0.34081E-06  3488   0.121E-02
   1 F= -.71081504E+03 E0= -.71081504E+03  d E =-.368712E-75
  in kB      -0.25129    -0.38883    -5.39952    -0.03415    -0.04707    -0.06512
  largest force 30.9 meV/Å
point 6
DAV:  11    -0.710817094925E+03    0.82713E-07   -0.52197E-06  3648   0.100E-02
   1 F= -.71081709E+03 E0= -.71081709E+03  d E =-.253139E-68
  in kB      -0.62782    -0.51933    -5.56498     0.05377    -0.01871    -0.03925
  largest force 29.3 meV/Å
point 7
DAV:  14    -0.710816519850E+03    0.28099E-05   -0.11940E-05  4584   0.142E-02
   1 F= -.71081652E+03 E0= -.71081652E+03  d E =-.180578E-60
  in kB      -0.99659    -0.65101    -6.17300     0.04997     0.13784     0.07975
  largest force 54.9 meV/Å
point 8
DAV:  12    -0.710818130171E+03    0.78921E-06   -0.52546E-06  3792   0.106E-02
   1 F= -.71081813E+03 E0= -.71081813E+03  d E =-.226169E-62
  in kB      -0.53340    -0.41742    -5.61144    -0.06055     0.01454     0.02197
  largest force 13.0 meV/Å
point 9
DAV:  12    -0.710818668103E+03    0.11184E-05   -0.10254E-05  4136   0.144E-02
   1 F= -.71081867E+03 E0= -.71081867E+03  d E =-.680801E-60
  in kB      -0.51149    -0.44989    -5.83936    -0.04056     0.03095     0.01129
  largest force 24.6 meV/Å
point 10
DAV:   8    -0.710818876564E+03    0.11752E-05   -0.12095E-05  4760   0.114E-02
   1 F= -.71081888E+03 E0= -.71081888E+03  d E =-.139490E-59
  in kB      -0.53311    -0.41962    -5.77987    -0.04149     0.03579     0.03374
  largest force 24.8 meV/Å
point 11
DAV:  10    -0.710818824417E+03   -0.11729E-05   -0.55809E-06  3496   0.966E-03
   1 F= -.71081882E+03 E0= -.71081882E+03  d E =-.255504E-59
  in kB      -0.49627    -0.40791    -5.77670    -0.03346     0.01056     0.02713
  largest force 22.1 meV/Å
point 12
DAV:   9    -0.710818700662E+03   -0.23101E-05   -0.23010E-05  5064   0.189E-02
   1 F= -.71081870E+03 E0= -.71081870E+03  d E =-.768387E-60
  in kB      -0.44160    -0.35605    -5.86041    -0.05079     0.05790     0.02691
  largest force 36.0 meV/Å
point 13
DAV:  10    -0.710818882881E+03    0.24172E-05   -0.30168E-06  3288   0.108E-02
   1 F= -.71081888E+03 E0= -.71081888E+03  d E =-.347478E-60
  in kB      -0.48572    -0.40546    -5.80841    -0.05163     0.03691     0.03335
  largest force 34.8 meV/Å
point 14
DAV:   9    -0.710818809589E+03   -0.18529E-05   -0.16097E-05  4384   0.114E-02
   1 F= -.71081881E+03 E0= -.71081881E+03  d E =-.419093E-60
  in kB      -0.49853    -0.44993    -5.86230    -0.05571     0.02207     0.02458
  largest force 21.0 meV/Å
point 15
DAV:  10    -0.710818762777E+03   -0.79210E-06   -0.50108E-06  3344   0.110E-02
   1 F= -.71081876E+03 E0= -.71081876E+03  d E =-.263718E-59
  in kB      -0.48047    -0.40966    -5.85396    -0.03688     0.01686     0.03457
  largest force 8.3 meV/Å
```

The last point's cell, positions and forces are:

```
  volume of cell :     1623.80
      direct lattice vectors                 reciprocal lattice vectors
     7.080702463 -0.043158773 -0.014860099     0.141429093  0.029559360  0.009527570
    -3.021647023 14.458813728 -0.004668338     0.000430785  0.069253327  0.004130119
    -0.873171132 -0.941829543 15.883555126     0.000132443  0.000048009  0.062968325

 POSITION                                       TOTAL-FORCE (eV/Angst)
 -----------------------------------------------------------------------------------
      3.89006     -0.68326     12.84704         0.000188     -0.001582     -0.001098
      2.10454      0.45959      3.97617        -0.000979      0.001866      0.000444
      2.72247      1.40503     15.00869         0.000651     -0.000169     -0.001062
      0.36826     11.91412      0.02382        -0.001163     -0.000619      0.000652
      1.68032     13.44064      6.33949         0.000385     -0.000254      0.004011
     -2.07452     13.10596     10.82455        -0.001079     -0.000442     -0.001748
     -0.34170     10.36834      9.89209         0.000590      0.000398      0.000363
     -0.16733     11.49303      8.15193        -0.000582     -0.000557     -0.001137
      0.47193     12.47067      2.00327         0.001411      0.000378      0.000250
      2.85994      0.79161      9.05525        -0.000288     -0.001425      0.006061
      3.87887      3.05848      1.04069         0.000475     -0.000166     -0.001055
      2.83216      1.60744      7.16294         0.004031      0.002967     -0.004809
      0.61984      3.41067     11.85251        -0.001138     -0.000960      0.002073
      5.81337      5.03382      2.82225        -0.000222      0.000214     -0.001083
     -0.70742      5.93240     13.80484        -0.000665      0.001109     -0.000919
     -0.87529      1.18900     14.71082         0.000426     -0.000792      0.000806
      1.15244      3.89854      5.45793         0.001290     -0.000976     -0.001792
      3.65967      4.99308      9.92059         0.002065     -0.000342     -0.003539
     -0.58254      1.24397      9.37412         0.000264     -0.000255     -0.001234
     -0.64695      2.21326      7.55656        -0.002053     -0.001084     -0.000658
      0.24823      2.75547      0.78289        -0.001604      0.000379      0.000143
     -0.60210      6.23712      8.41405        -0.002448      0.000508     -0.002098
     -0.42665      6.60672     15.73194        -0.001477     -0.001789      0.001020
      0.35426      8.39403      5.12969         0.000765     -0.000103      0.000405
     -2.43194      9.97957     13.46511        -0.001203     -0.000241      0.001865
      2.48894      8.87431      2.00405        -0.000332     -0.000503      0.001116
      3.94814     12.49992      0.00273         0.000742     -0.000250      0.000174
      2.77681      5.38919     13.62939         0.000783      0.000874     -0.000244
     -1.80485     10.79165      4.69673         0.003235      0.004598      0.001819
      1.17919      7.71842     11.24771         0.000310      0.001187     -0.000690
      3.31548      6.99881      7.35081         0.001192     -0.000212     -0.005990
      4.00320      7.62898      5.52105         0.000843     -0.000914      0.008210
      3.01496      6.02942     15.57712        -0.000723     -0.000506      0.001238
      3.07384     10.01069      9.81969        -0.000018      0.000286      0.001240
      4.10750     13.06067      1.98090        -0.001664     -0.001286      0.000575
      3.34233     10.95625      8.01109        -0.001142      0.001895      0.000112
     -1.99569     13.16562     13.95298         0.000284     -0.000016      0.001016
     -2.20781      7.68872     11.14232        -0.000970     -0.000052      0.000222
      2.20151     10.84558      4.52437         0.000156     -0.001710      0.000101
     -1.33079      8.47919      2.46055        -0.000480      0.000346      0.001402
     -0.98345     14.28509      1.91041        -0.000143      0.001345     -0.000473
      0.92735     -0.45180      8.83331        -0.002639     -0.000746      0.001477
      1.80443     12.67520      8.38000         0.002405      0.000530     -0.000643
      4.36710     -0.21807     14.97171        -0.000456      0.001254     -0.001491
      5.72547      4.42984      0.75585         0.000116     -0.002112      0.000480
      4.54026      5.08391      7.89562        -0.001112      0.004939      0.003799
      1.36456      3.30095      7.59286        -0.000401      0.001065      0.001677
      0.81843      4.21167     13.89402         0.000368     -0.003079      0.001561
      1.54847      7.83016     15.74113         0.002710      0.002330     -0.001357
      1.20803      8.77990      9.30061         0.000675     -0.002419     -0.000257
     -1.45173      9.23355      6.22902        -0.001946     -0.002195     -0.001691
     -2.50561      9.82277     15.61776         0.000359      0.000868     -0.002106
      5.70920      1.53429      4.10238         0.000076     -0.000168      0.000907
      4.24793      2.56569     11.96414        -0.000517      0.000463     -0.002622
      2.21738      5.57415      2.61012        -0.000489      0.000036     -0.000428
      1.22652     10.40603     13.02229        -0.000047     -0.000447      0.001268
      2.75692     13.44013     11.44718        -0.001147      0.002735      0.000749
     -0.55200     12.78729      5.37512        -0.002201     -0.006333     -0.002925
      1.00854      5.30637     10.24146         0.005935     -0.000086     -0.002223
      0.59557      6.18956      5.99272        -0.001403      0.002220     -0.001866
 -----------------------------------------------------------------------------------
    total drift:                                0.014321      0.012951      0.001535
```

The levels, in eV, are:

```
on the mesh  k = 0.0000 0.5000 0.5000  highest filled 2.1673  lowest empty 3.9810
on the mesh  k = 0.0000 0.0000 0.0000  highest filled 2.1474  lowest empty 3.9803
```

The gap is 3.9803 − 2.1673 = 1.8130 eV.

Step 2:

```
point 1
DAV:  16    -0.709694111211E+03    0.21271E-05   -0.70180E-06  4024   0.122E-02
   1 F= -.70969411E+03 E0= -.70969411E+03  d E =-.205978E-50
  in kB      -7.97931   -12.50146   -48.34768    -1.02863    -0.28035    -0.42468
  largest force 1090.9 meV/Å
point 2
DAV:  41    -0.710461077800E+03    0.54933E-06   -0.47587E-06  3272   0.861E-03
   1 F= -.71046108E+03 E0= -.71046108E+03  d E =-.449292E-34
  in kB      -1.43830    -1.41428    -8.75497    -0.18419     0.11253     0.20317
  largest force 219.2 meV/Å
point 3
DAV:  19    -0.710519048979E+03    0.39471E-06   -0.28043E-06  3048   0.707E-03
   1 F= -.71051905E+03 E0= -.71051905E+03  d E =-.122186E-49
  in kB      -0.91248    -0.83495   -11.50736    -0.16501     0.36309     0.29590
  largest force 107.8 meV/Å
point 4
DAV:  13    -0.710536250323E+03   -0.57812E-06   -0.51776E-06  3896   0.107E-02
   1 F= -.71053625E+03 E0= -.71053625E+03  d E =-.844832E-51
  in kB       0.14086     0.20735   -10.07121     0.07736     0.14284     0.10143
  largest force 92.2 meV/Å
point 5
DAV:  13    -0.710548745081E+03   -0.83033E-06   -0.12090E-05  4992   0.131E-02
   1 F= -.71054875E+03 E0= -.71054875E+03  d E =-.764969E-50
  in kB      -0.60384    -0.69671    -8.89505     0.08652    -0.16662    -0.11482
  largest force 106.7 meV/Å
point 6
DAV:  21    -0.710538937874E+03    0.29165E-05   -0.27637E-06  3168   0.706E-03
   1 F= -.71053894E+03 E0= -.71053894E+03  d E =-.377973E-37
  in kB      -1.67068    -1.65148    -7.68736    -0.23616    -0.06501     0.03405
  largest force 100.1 meV/Å
point 7
DAV:  15    -0.710553052230E+03   -0.52107E-06   -0.88687E-06  3496   0.858E-03
   1 F= -.71055305E+03 E0= -.71055305E+03  d E =-.367984E-43
  in kB      -1.04311    -0.59299    -7.73699    -0.27861     0.06199     0.01364
  largest force 89.8 meV/Å
point 8
DAV:  17    -0.710556485704E+03    0.10302E-05   -0.43018E-06  3336   0.695E-03
   1 F= -.71055649E+03 E0= -.71055649E+03  d E =-.184335E-52
  in kB      -0.39478    -0.37972    -8.78763     0.13495     0.21978    -0.11349
  largest force 165.9 meV/Å
point 9
DAV:  13    -0.710563176122E+03    0.27675E-05   -0.13518E-05  4400   0.164E-02
   1 F= -.71056318E+03 E0= -.71056318E+03  d E =-.610666E-51
  in kB      -0.15188    -0.18165    -8.41610    -0.01152     0.00018    -0.11395
  largest force 72.3 meV/Å
point 10
DAV:  14    -0.710567420104E+03   -0.65178E-06   -0.41168E-06  3456   0.841E-03
   1 F= -.71056742E+03 E0= -.71056742E+03  d E =-.182226E-46
  in kB      -0.66674    -0.42354    -7.32623    -0.21020     0.01678     0.01903
  largest force 55.0 meV/Å
point 11
DAV:  12    -0.710572130030E+03    0.15961E-05   -0.94405E-06  3896   0.147E-02
   1 F= -.71057213E+03 E0= -.71057213E+03  d E =-.183753E-46
  in kB      -0.63899    -0.59444    -7.23694    -0.11275     0.05260    -0.06431
  largest force 35.1 meV/Å
point 12
DAV:  13    -0.710578442462E+03   -0.49296E-06   -0.25543E-05  5088   0.171E-02
   1 F= -.71057844E+03 E0= -.71057844E+03  d E =-.116326E-49
  in kB      -0.42571    -0.85497    -7.05727     0.11206     0.09147    -0.16412
  largest force 78.0 meV/Å
point 13
DAV:  17    -0.710578437360E+03    0.29488E-05   -0.16390E-05  5048   0.125E-02
   1 F= -.71057844E+03 E0= -.71057844E+03  d E =-.498616E-60
  in kB      -0.46645    -0.89597    -7.11451     0.10532     0.08626    -0.16127
  largest force 79.1 meV/Å
point 14
DAV:  14    -0.710586867204E+03    0.66966E-06   -0.37927E-06  3432   0.110E-02
   1 F= -.71058687E+03 E0= -.71058687E+03  d E =-.157545E-55
  in kB      -0.53198    -0.40584    -6.21280    -0.09129    -0.00722     0.02275
  largest force 44.2 meV/Å
point 15
DAV:  15    -0.710590979843E+03    0.28351E-05   -0.10459E-05  4592   0.138E-02
   1 F= -.71059098E+03 E0= -.71059098E+03  d E =-.363946E-55
  in kB      -0.49954    -0.23122    -5.67519    -0.10683     0.01013     0.10729
  largest force 34.2 meV/Å
point 16
DAV:  14    -0.710590239249E+03   -0.95976E-06   -0.10226E-05  4480   0.104E-02
   1 F= -.71059024E+03 E0= -.71059024E+03  d E =-.117599E-56
  in kB      -0.75147    -0.38257    -5.42949     0.00705     0.09276     0.07656
  largest force 61.7 meV/Å
point 17
DAV:  18    -0.710590236754E+03    0.19315E-05   -0.62223E-06  3680   0.185E-02
   1 F= -.71059024E+03 E0= -.71059024E+03  d E =-.198075E-65
  in kB      -0.60421    -0.23443    -5.28468     0.00491     0.08856     0.07560
  largest force 62.5 meV/Å
point 18
DAV:  12    -0.710594520305E+03   -0.11717E-05   -0.19251E-05  4920   0.119E-02
   1 F= -.71059452E+03 E0= -.71059452E+03  d E =-.121456E-52
  in kB      -0.46608    -0.36856    -5.43476    -0.06370     0.02887     0.01186
  largest force 10.1 meV/Å
```

The last point's cell, positions and forces are:

```
  volume of cell :     1635.47
      direct lattice vectors                 reciprocal lattice vectors
     6.909619471 -0.169778506  0.136441667     0.145405570  0.032344548  0.005821179
    -3.207838544 14.416439960  0.024797678     0.001644515  0.069725191  0.003480354
    -0.479703597 -0.811994440 16.494110012    -0.001205288 -0.000372385  0.060574317

 POSITION                                       TOTAL-FORCE (eV/Angst)
 -----------------------------------------------------------------------------------
      4.45264     -0.69590     13.76190         0.000110     -0.000838      0.004322
      2.14732      0.26787      4.04645         0.001926      0.001580      0.003326
      3.12109      1.50006     15.79371        -0.001426      0.001126      0.000203
      0.14540     11.65319      0.08869        -0.001193      0.001151      0.000022
      1.72476     13.28203      6.49084         0.002337     -0.002398     -0.000299
     -1.47404     13.70724     11.57165        -0.006969      0.000755     -0.000687
     -0.32012     10.52404     10.28944         0.000079     -0.002529     -0.001431
     -0.14327     11.59488      8.51677         0.001823      0.000729      0.003984
      0.18591     12.09887      2.09613        -0.001182     -0.002704     -0.000622
      3.18367      0.89994      9.02968        -0.001128      0.003717     -0.001906
      3.82842      3.01469      1.22395         0.000305      0.002581     -0.003188
      2.75211      1.47648      7.10109        -0.002145     -0.001609     -0.006989
      0.34688      3.61946     12.49603        -0.000149      0.000912      0.003161
     -1.23192      5.14617      2.92944        -0.000119      0.001699     -0.000776
     -0.58815      6.33610     14.43508         0.002612      0.003859     -0.001327
     -0.33213      1.25410     15.56568         0.002107      0.000502      0.000928
      0.88529      3.80384      5.60257        -0.002535      0.004895      0.001176
      3.46122      4.99232     10.52070        -0.000535     -0.003039     -0.001404
     -0.12378      1.52619      9.99611        -0.002041     -0.005465     -0.000736
     -0.56299      2.19952      8.09152        -0.000771      0.002316     -0.000544
      0.35008      2.75411      1.00806        -0.000982      0.000258     -0.001898
     -0.60113      6.15005      8.73962        -0.002385      0.002696      0.003715
     -0.30990      6.86450     16.39993         0.001282      0.001887     -0.000717
      0.44047      8.34366      5.43520        -0.000951     -0.001395     -0.001366
     -2.24880     10.06776     14.05294        -0.002430      0.000982      0.000061
      2.33776      8.70682      2.13628         0.000745      0.000068     -0.000653
      3.57560     12.30323      0.19194        -0.000472      0.000369     -0.002299
      2.79313      5.39524     14.25397        -0.000724     -0.002069      0.002861
     -1.79244     10.68694      4.97476        -0.001637     -0.003034     -0.002211
      1.01627      7.79307     11.66572        -0.000101     -0.001084     -0.000637
      3.15874      6.79282      7.74123         0.002083     -0.002467     -0.001131
      4.04146      7.26358      5.95121         0.001243     -0.002318      0.001091
      3.05780      5.91826     16.23640         0.000712      0.001340     -0.000808
      3.04395      9.94408     10.13360         0.001647     -0.002636      0.001675
      3.73763     12.82661      2.17978        -0.000734      0.000164     -0.001418
      3.30946     10.78153      8.26831        -0.000704      0.003627      0.004111
     -1.68435     13.14960     14.76941        -0.000393      0.000441      0.000283
      4.61353      7.61752     11.81994        -0.000785      0.000058     -0.001377
      2.13407     10.81021      4.53709        -0.000528      0.000380     -0.000217
     -1.24255      8.55891      2.67362         0.000810      0.001504     -0.001362
     -1.10861     14.03955      2.01696        -0.000046      0.004883      0.000665
      1.24088     -0.27282      9.44129         0.001251     -0.006494      0.003127
      1.92534     12.63979      8.57118        -0.000920      0.002176     -0.003541
      4.69573     -0.18247     15.91411        -0.000079      0.000376     -0.000322
      5.70204      4.34313      0.99950         0.004308      0.000763      0.001917
      4.32555      4.90595      8.48820        -0.000678      0.000088     -0.000974
      1.43200      3.25010      7.68550         0.004952     -0.006565     -0.004117
      0.70036      4.44166     14.50735        -0.000484     -0.000686     -0.003791
      1.78889      7.85261     16.47383         0.000119     -0.000151      0.001921
      1.09805      8.81564      9.70126        -0.002158      0.009612      0.002117
     -1.39224      9.14660      6.50954        -0.000071      0.000027     -0.001751
     -2.38877      9.81347     16.19768         0.002810     -0.001894      0.001027
      5.54378      1.42860      4.30020        -0.002156      0.000852     -0.000203
      3.67687      2.28540     12.30116        -0.001203     -0.000107     -0.000986
      2.20032      5.46823      2.87999        -0.001203      0.001229      0.002338
      1.31463     10.38714     13.54673        -0.000180     -0.004536      0.001566
      6.44613     -0.52403     12.50475         0.004260     -0.000994     -0.001132
     -0.53915     12.68449      5.62315         0.001379     -0.005327      0.005238
      0.84706      5.31709     10.68835         0.002695      0.000324     -0.000967
      0.48433      6.10455      6.23879         0.000597      0.000417      0.002952
 -----------------------------------------------------------------------------------
    total drift:                                0.000365     -0.007285      0.002286
```

The levels, in eV, are:

```
on the mesh  k = 0.0000 0.0000 0.5000  highest filled 2.0995  lowest empty 4.0268
```

The gap is 4.0268 − 2.0995 = 1.9273 eV.

The table follows the longest of each kind of bond that the unstrained crystal has, which are the contacts within 1.2 times an atom's nearest distance and under 1 Å longer than the sum of the covalent radii, or else under 1.1 times that sum, counting only a cation's distances to anions. Together, the steps are:

| strain (%) | stress (GPa) | energy (meV/atom) | volume (Å³/atom) | space group | gap on the mesh (eV) | longest Ag–S (Å) | longest As–S (Å) | longest Hg–S (Å) | longest K–S (Å) | longest Rb–S (Å) |
| --- | --- | --- | --- | --- | --- | --- | --- | --- | --- | --- |
| 0.00 | -0.012 | 0.00 | 26.663 | P1 | 1.754 | 2.578 | 2.354 | 2.707 | 3.695 | 4.125 |
| 3.98 | 0.528 | 1.84 | 27.063 | P1 | 1.813 | 2.578 | 2.358 | 2.702 | 3.819 | 4.201 |
| 8.14 | 0.486 | 5.58 | 27.258 | P1 | 1.927 | 2.584 | 2.366 | 2.727 | 4.268 | 4.628 |

In the relaxed steps the other five stresses stay within 0.005 GPa of the unstrained cell's. The first step's rise in stress over its strain is 13.5 GPa, where the elastic tensor, calculated separately, gives 15.6 for a very small one. The work of a step is the mean of stress times volume at its two ends, times its logarithmic strain, summed over the components. Up to step 1 that comes to 1.8 meV per atom, against a rise in energy of 1.8.

The highest stress is 0.53 GPa, at step 1, so the peak lies at a strain between 0.0 and 8.1%. If the curve bends downwards, no step rises by more than the one before it, so the peak is at most 2 × 0.528 − (-0.012) = 1.07 GPa. The strength is then 0.53 to 1.07 GPa. At step 2 the bond that has stretched most in proportion, which need not be the longest, is Rb–S, from 3.53 Å at rest to 4.63. By the last relaxed step a new bond has formed, Rb–S, from 5.48 Å at rest to 3.65, so the structure is rearranging and not only stretching. A contact that was no bond at rest counts as a new one once it comes from beyond 1.25 to within 1.15 times its atom's nearest distance at rest, or from beyond 1.5 to within 1.2, if it is then under 1 Å longer than the sum of the covalent radii.

### The shear on (0 0 −1) along [1 0 0]

In Cartesian axes the plane's normal is (0.00, 0.00, -1.00), and the side that it faces slides along (1.00, 0.00, 0.00). Each step adds a strain of 5.3% to the last cell.

Step 1:

```
point 1
DAV:  19    -0.710583818464E+03   -0.76825E-06   -0.65564E-06  3712   0.788E-03
   1 F= -.71058382E+03 E0= -.71058382E+03  d E =-.260958-102
  in kB      -1.79376    -0.01918     0.30737     0.79945     1.52710    12.93375
  largest force 491.4 meV/Å
point 2
DAV:  16    -0.710848645044E+03    0.18972E-05   -0.56458E-06  3392   0.116E-02
   1 F= -.71084865E+03 E0= -.71084865E+03  d E =-.526967E-98
  in kB      -0.45256    -0.33832    -0.06976     0.14351     0.16535     2.05712
  largest force 73.4 meV/Å
point 3
DAV:  12    -0.710859796216E+03   -0.56037E-06   -0.68331E-06  3936   0.152E-02
   1 F= -.71085980E+03 E0= -.71085980E+03  d E =-.392166E-98
  in kB      -0.18336    -0.54216    -0.44403    -0.05417    -0.13229     2.36241
  largest force 49.1 meV/Å
point 4
DAV:  14    -0.710864738695E+03   -0.18333E-06   -0.59579E-06  3360   0.866E-03
   1 F= -.71086474E+03 E0= -.71086474E+03  d E =-.190777E-94
  in kB      -0.55290    -0.48180    -0.44896    -0.06592    -0.07881     2.52045
  largest force 23.6 meV/Å
point 5
DAV:  13    -0.710866152187E+03    0.16027E-05   -0.19787E-05  5032   0.133E-02
   1 F= -.71086615E+03 E0= -.71086615E+03  d E =-.102279E-89
  in kB      -0.57918    -0.59597    -0.65702    -0.00476     0.02261     2.38095
  largest force 27.3 meV/Å
point 6
DAV:  13    -0.710867265572E+03    0.35770E-06   -0.11140E-05  4312   0.917E-03
   1 F= -.71086727E+03 E0= -.71086727E+03  d E =-.224889E-90
  in kB      -0.55533    -0.47636    -0.54652    -0.01232    -0.00186     2.17812
  largest force 14.8 meV/Å
point 7
DAV:   9    -0.710867579521E+03   -0.17676E-05   -0.21536E-05  5112   0.126E-02
   1 F= -.71086758E+03 E0= -.71086758E+03  d E =-.147429E-90
  in kB      -0.49365    -0.42196    -0.48315    -0.05784     0.00281     2.12402
  largest force 15.9 meV/Å
point 8
DAV:  11    -0.710867694194E+03    0.22724E-05   -0.76710E-06  3864   0.113E-02
   1 F= -.71086769E+03 E0= -.71086769E+03  d E =-.585159E-90
  in kB      -0.41108    -0.31608    -0.33465    -0.06835     0.00970     2.09014
  largest force 22.4 meV/Å
point 9
DAV:  14    -0.710865275206E+03   -0.10318E-05   -0.11785E-05  4136   0.119E-02
   1 F= -.71086528E+03 E0= -.71086528E+03  d E =-.133793E-86
  in kB      -0.63406    -0.61494    -0.64544    -0.07859     0.05094     2.01658
  largest force 41.3 meV/Å
point 10
DAV:  18    -0.710867706002E+03    0.28674E-05   -0.26363E-06  3112   0.922E-03
   1 F= -.71086771E+03 E0= -.71086771E+03  d E =-.130818-100
  in kB      -0.51213    -0.42701    -0.46687    -0.06177     0.01230     2.09296
  largest force 9.9 meV/Å
```

The last point's cell, positions and forces are:

```
  volume of cell :     1605.18
      direct lattice vectors                 reciprocal lattice vectors
     7.190764100 -0.006307900 -0.007211400     0.139109431  0.028529158  0.017075946
    -2.989852300 14.569988400  0.014473200     0.000064390  0.068643313  0.004162263
    -1.690906700 -0.927652700 15.324844300     0.000065400 -0.000051404  0.065257622

 POSITION                                       TOTAL-FORCE (eV/Angst)
 -----------------------------------------------------------------------------------
      3.35912     -0.63814     12.31584         0.000434      0.001832     -0.000548
      1.85984      0.64418      3.93610        -0.000464     -0.005732      0.003674
      2.11493      1.39058     14.42207         0.001909      0.001076      0.000991
      0.61319     12.29582      0.12954         0.002067      0.001342      0.000161
      1.31319     13.60521      6.14532        -0.000524      0.004742     -0.000214
     -2.65064     13.07360     10.41278        -0.000378      0.000935     -0.000914
     -0.75200     10.41620      9.57548         0.001207      0.001573      0.001291
     -0.56028     11.56238      7.85172        -0.001347     -0.000357      0.000930
      0.57102     12.95773      2.08351        -0.004666     -0.000029     -0.001131
      2.37941      0.74467      8.91259         0.000819     -0.000420     -0.000361
      3.92173      3.07609      1.01208        -0.003349     -0.001904      0.000536
      2.49043      1.71055      7.09641         0.004988     -0.003579     -0.000300
      0.18243      3.34328     11.34901        -0.000638      0.000749     -0.001053
      5.76476      5.12709      2.83186         0.001244     -0.000920      0.003087
     -1.40665      5.68118     13.24473         0.005759     -0.000307     -0.000015
     -1.57328      1.26562     14.22962         0.001233      0.000510     -0.000104
      0.94519      4.02194      5.37490        -0.002536      0.002077      0.001879
      3.27657      5.11504      9.54822         0.001040     -0.000914      0.007929
     -1.10353      1.11701      8.94292        -0.003238      0.002149      0.001002
     -1.05078      2.21566      7.20013        -0.001298     -0.000956     -0.000961
      0.20896      2.87147      0.85799        -0.002729     -0.001641     -0.000204
     -1.04304      6.36096      8.14934         0.001865     -0.001954      0.000310
     -1.24840      6.45421     15.15270        -0.003157      0.000118      0.000959
      0.02545      8.51404      4.96639         0.000079     -0.002379     -0.000379
     -2.86666     10.12423     12.99466        -0.001569      0.001802     -0.005415
      2.35584      8.93690      1.95870         0.002948      0.000005      0.006691
      2.57925     11.69771     15.27425        -0.001402      0.001592     -0.002250
      2.11928      5.37671     13.18606         0.000972      0.001112      0.000585
     -2.12201     10.91610      4.42674        -0.002532      0.003172      0.000003
      0.80695      7.78368     10.94782        -0.002269     -0.002780     -0.001729
      3.03901      7.16717      7.06403         0.002359      0.000217     -0.005866
      3.70302      7.85608      5.24556         0.000539     -0.000411      0.002880
      2.22389      6.14929     15.09507         0.000052     -0.001156     -0.000769
      2.68420     10.09464      9.53643        -0.003590      0.002777     -0.000410
     -2.92684     13.26610      1.91708        -0.000624     -0.000642      0.003171
      2.94951     11.07806      7.74792         0.005221      0.000977     -0.001026
     -2.58265     13.39120     13.43608         0.000509     -0.000598     -0.001515
     -2.63080      7.75380     10.75782        -0.003346     -0.002304      0.002324
      1.94615     10.92795      4.44812         0.000028      0.000945      0.001172
     -1.55572      8.47429      2.29982         0.000618      0.000625      0.001096
      1.93107      0.04442      1.86946         0.001541      0.003867      0.000163
      0.49276     -0.51037      8.45244         0.004318     -0.000380     -0.000929
      1.39347     12.76254      8.14789        -0.000533     -0.002736     -0.000142
      3.81554     -0.18003     14.43727        -0.000037     -0.000390      0.001795
      5.72394      4.51652      0.77314         0.003179      0.000594     -0.002407
      4.23479      5.23227      7.56405        -0.000732     -0.000749     -0.008366
      0.93236      3.32922      7.48660        -0.000172     -0.003259     -0.002390
      0.24529      4.08233     13.42098        -0.003957      0.000040     -0.001131
      0.62003      7.83361     15.14733        -0.007821     -0.001564     -0.005887
      0.82732      8.84743      9.00023         0.003569      0.001266     -0.000411
     -1.82302      9.36706      5.98408        -0.000124      0.001510     -0.000673
     -2.97049     10.05035     15.14449         0.006757     -0.003315      0.006143
      5.59834      1.49919      3.86534        -0.002296      0.000423      0.001091
      3.84537      2.63975     11.52191         0.001056     -0.000345      0.000891
      2.16447      5.59731      2.57802        -0.002394      0.000196     -0.000308
      0.75828     10.56103     12.62704         0.000308     -0.001811     -0.000073
      2.23855     13.50062     10.90771        -0.001663     -0.000908      0.001530
     -0.90681     12.92166      5.13996         0.001908      0.002775     -0.003852
      0.57919      5.39358      9.95328         0.001372      0.003283      0.000337
      0.29502      6.30365      5.81644        -0.000512      0.000159     -0.000891
 -----------------------------------------------------------------------------------
    total drift:                                0.000126      0.005628      0.003731
```

The levels, in eV, are:

```
on the mesh  k = 0.0000 0.5000 0.5000  highest filled 2.2593  lowest empty 3.9822
on the mesh  k = 0.0000 0.0000 0.0000  highest filled 2.2136  lowest empty 3.9185
```

The gap is 3.9185 − 2.2593 = 1.6592 eV.

Step 2:

```
point 1
DAV:  19    -0.710701293279E+03    0.29915E-05   -0.20274E-06  3080   0.761E-03
   1 F= -.71070129E+03 E0= -.71070129E+03  d E =-.923968E-87
  in kB      -0.27938    -0.13918    -0.20492    -0.33876     0.00455     3.34131
  largest force 83.2 meV/Å
point 2
DAV:  12    -0.710726769073E+03    0.95277E-06   -0.11913E-05  4904   0.123E-02
   1 F= -.71072677E+03 E0= -.71072677E+03  d E =-.238820E-95
  in kB      -0.51081    -0.46907    -1.00985    -0.07558    -0.08765     3.36594
  largest force 139.1 meV/Å
point 3
DAV:  16    -0.710730232617E+03   -0.19325E-05   -0.60086E-06  3536   0.101E-02
   1 F= -.71073023E+03 E0= -.71073023E+03  d E =-.167252E-98
  in kB      -0.49594    -0.38153    -0.33747    -0.00884    -0.00595     3.54381
  largest force 37.0 meV/Å
point 4
DAV:  11    -0.710731473154E+03    0.18177E-05   -0.17884E-05  4240   0.178E-02
   1 F= -.71073147E+03 E0= -.71073147E+03  d E =-.185988-100
  in kB      -0.39826    -0.39203    -0.36896    -0.05351     0.02773     3.50027
  largest force 25.8 meV/Å
point 5
DAV:  17    -0.710718647795E+03   -0.81991E-06   -0.85515E-06  3560   0.777E-03
   1 F= -.71071865E+03 E0= -.71071865E+03  d E =-.658617-106
  in kB      -0.25159    -0.65133    -0.81417    -0.11745     0.01633     3.29540
  largest force 132.3 meV/Å
point 6
DAV:  14    -0.710731608705E+03   -0.15571E-05   -0.13644E-05  4360   0.148E-02
   1 F= -.71073161E+03 E0= -.71073161E+03  d E =-.117971E-97
  in kB      -0.67073    -0.48292    -0.52384    -0.02834    -0.04321     3.42883
  largest force 107.2 meV/Å
point 7
DAV:  16    -0.710731757769E+03    0.12785E-05   -0.11756E-05  4320   0.101E-02
   1 F= -.71073176E+03 E0= -.71073176E+03  d E =-.393417E-93
  in kB      -0.54144    -0.49880    -0.53027    -0.03364    -0.01902     3.44009
  largest force 23.8 meV/Å
point 8
DAV:   8    -0.710731975760E+03   -0.26657E-05   -0.23334E-05  4704   0.179E-02
   1 F= -.71073198E+03 E0= -.71073198E+03  d E =-.997685E-92
  in kB      -0.56622    -0.48857    -0.57094    -0.03120    -0.05105     3.40702
  largest force 11.9 meV/Å
point 9
DAV:  10    -0.710732060996E+03   -0.29840E-05   -0.45088E-06  3160   0.812E-03
   1 F= -.71073206E+03 E0= -.71073206E+03  d E =-.172352E-89
  in kB      -0.51636    -0.43296    -0.49817    -0.05255    -0.02899     3.43871
  largest force 18.2 meV/Å
```

The last point's cell, positions and forces are:

```
  volume of cell :     1612.34
      direct lattice vectors                 reciprocal lattice vectors
     7.190193313 -0.006232832 -0.007207000     0.139127476  0.028562119  0.024341088
    -2.989958984 14.549967977  0.016742242     0.000063716  0.068737024  0.004121601
    -2.507857852 -0.922061789 15.416236417     0.000064972 -0.000061297  0.064873578

 POSITION                                       TOTAL-FORCE (eV/Angst)
 -----------------------------------------------------------------------------------
      2.81809     -0.63634     12.37179        -0.001074     -0.000548     -0.000101
      1.59915      0.67185      3.94158        -0.001707     -0.000083      0.000340
      1.48138      1.31473     14.45240         0.001329      0.000633      0.000667
      0.88680     12.55439      0.22587         0.000832      0.001171      0.001674
      0.90637     13.57767      6.21374        -0.000685      0.000934     -0.000668
     -3.18138     13.05985     10.48234        -0.001204      0.000142     -0.001948
     -1.23279     10.40433      9.62394         0.001604      0.002125      0.001854
     -1.03780     11.54723      7.90144        -0.000276      0.000068      0.000441
      0.56989     13.17539      2.16929         0.001033     -0.000665     -0.004070
      1.89388      0.71067      8.98179         0.000082      0.000042      0.000112
      3.89880      2.97134      0.95991         0.000937     -0.000191     -0.000541
      2.03016      1.67180      7.16453         0.000147      0.000487     -0.000797
     -0.25117      3.31995     11.40434         0.002327      0.001042      0.001040
      5.61985      5.14648      2.81713         0.001021      0.000954      0.000214
     -2.10972      5.45602     13.20326         0.001578      0.001228      0.003573
     -2.20645      1.39622     14.33758         0.000132      0.000640      0.000205
      0.53453      4.00599      5.43768         0.001644     -0.000721     -0.001434
      2.78496      5.16066      9.59966        -0.001179     -0.000001     -0.001258
     -1.58951      1.13873      8.99065        -0.000049      0.000650      0.000003
     -1.50701      2.22783      7.24341         0.000308      0.000175      0.000933
      0.18695      2.98984      0.87585         0.000397      0.001105     -0.000223
     -1.50028      6.35417      8.18730         0.001209      0.000921     -0.000638
     -2.27622      6.18476     15.12816         0.000368     -0.000347     -0.000317
     -0.37175      8.51420      5.05176         0.001362     -0.001397      0.001186
     -3.26756     10.16589     13.09190         0.002632     -0.000798      0.001440
      1.88758      8.82669      2.00164         0.000360     -0.000877     -0.002844
      2.03214     11.55446     15.29358        -0.000225      0.000603      0.003400
      1.41562      5.54935     13.38508        -0.000185      0.000418     -0.000356
     -2.50404     10.90740      4.44702         0.000243      0.000947      0.000459
      0.29680      7.76569     11.02777         0.001231      0.000614     -0.000184
      2.60549      7.19103      7.08525        -0.000372     -0.000928      0.000267
      3.30396      7.83683      5.26203         0.000682     -0.000019      0.000516
      1.20025      6.27187     15.30617        -0.000273     -0.000412     -0.003448
      2.19981     10.05647      9.62203         0.000625     -0.000678     -0.000384
     -2.91519     13.10828      1.82700         0.000712     -0.003066     -0.002146
      2.47309     11.02943      7.82910         0.000627     -0.000035     -0.000734
     -3.22480     13.41928     13.48825         0.000601      0.001017     -0.000642
     -3.09515      7.75331     10.84937         0.000729      0.000633      0.000353
      1.56474     10.89596      4.48896        -0.000218      0.000507      0.000415
     -1.74366      8.54551      2.27967         0.000588      0.000180     -0.000799
      1.77796      0.10652      1.87034         0.003007      0.001217     -0.000120
     -3.00366     14.03667      8.53596         0.002095      0.000001      0.000835
      0.92755     12.72227      8.21023         0.000494     -0.002045      0.001276
      3.26308     -0.16290     14.49187         0.001173      0.000469     -0.000422
      5.60736      4.53073      0.75977        -0.000241     -0.000597     -0.000778
      3.75894      5.24283      7.62249        -0.000072     -0.000426      0.000735
      0.49159      3.31034      7.55023        -0.000381      0.000164      0.001195
     -0.30989      4.04730     13.48241        -0.000925     -0.000832      0.000229
     -0.57681      7.76341     15.27473         0.002747      0.000319      0.001660
      0.34193      8.81840      9.07445        -0.000137     -0.000337     -0.000062
     -2.24153      9.36012      6.02274        -0.000905     -0.000980     -0.001051
     -3.34240     10.10537     15.24450        -0.002279      0.000765     -0.002038
      5.39654      1.45853      3.89063         0.000258      0.000414     -0.000008
      3.30085      2.65355     11.56282        -0.000670      0.000179      0.000806
      2.03340      5.48780      2.65097        -0.000517      0.000320     -0.000425
      0.20023     10.52822     12.71856         0.001409      0.000053     -0.000173
      1.67537     13.46676     10.92204        -0.012559     -0.003615     -0.012612
     -1.27816     12.90883      5.13493        -0.010453     -0.003647      0.010139
      0.05666      5.37694     10.01181        -0.005044     -0.002773     -0.000426
     -0.11951      6.28561      5.85058         0.005108      0.004879      0.005679
 -----------------------------------------------------------------------------------
    total drift:                               -0.018492      0.005541     -0.002363
```

The levels, in eV, are:

```
on the mesh  k = 0.0000 0.5000 0.0000  highest filled 2.2336  lowest empty 3.9748
on the mesh  k = 0.0000 0.0000 0.5000  highest filled 2.1788  lowest empty 3.8762
```

The gap is 3.8762 − 2.2336 = 1.6426 eV.

Step 3:

```
point 1
DAV:  20    -0.710473303577E+03   -0.12447E-05   -0.72034E-06  3744   0.742E-03
   1 F= -.71047330E+03 E0= -.71047330E+03  d E =-.158106E-73
  in kB      -0.19327    -0.20947    -0.19913    -0.25942     0.09498     5.27585
  largest force 48.7 meV/Å
point 2
DAV:  12    -0.710489570871E+03    0.17155E-05   -0.60813E-06  3968   0.133E-02
   1 F= -.71048957E+03 E0= -.71048957E+03  d E =-.208346E-74
  in kB      -0.59972    -0.54791    -0.78239    -0.05945    -0.01057     5.50012
  largest force 80.1 meV/Å
point 3
DAV:   9    -0.710491876265E+03   -0.42067E-06   -0.12893E-05  4816   0.199E-02
   1 F= -.71049188E+03 E0= -.71049188E+03  d E =-.192912E-73
  in kB      -0.49658    -0.48615    -0.46259    -0.05377    -0.02546     5.52878
  largest force 24.4 meV/Å
point 4
DAV:  11    -0.710492086926E+03    0.13891E-05   -0.50819E-06  3504   0.116E-02
   1 F= -.71049209E+03 E0= -.71049209E+03  d E =-.780622E-72
  in kB      -0.43111    -0.39749    -0.34436    -0.02282    -0.01362     5.48187
  largest force 39.7 meV/Å
point 5
DAV:  11    -0.710492206931E+03   -0.17039E-06   -0.66279E-06  3880   0.104E-02
   1 F= -.71049221E+03 E0= -.71049221E+03  d E =-.276703E-71
  in kB      -0.45514    -0.43624    -0.46325    -0.04251    -0.01553     5.48897
  largest force 20.2 meV/Å
point 6
DAV:   9    -0.710492355375E+03   -0.10459E-05   -0.22091E-05  5008   0.172E-02
   1 F= -.71049236E+03 E0= -.71049236E+03  d E =-.473338E-71
  in kB      -0.47146    -0.43633    -0.47865    -0.04687    -0.01985     5.47410
  largest force 11.6 meV/Å
point 7
DAV:  22    -0.710492358361E+03   -0.71444E-06   -0.16690E-05  4232   0.157E-02
   1 F= -.71049236E+03 E0= -.71049236E+03  d E =-.108406E-81
  in kB      -0.47491    -0.43723    -0.48346    -0.04607    -0.01824     5.47583
  largest force 11.8 meV/Å
point 8
DAV:   9    -0.710492574959E+03   -0.34558E-06   -0.47456E-06  3560   0.937E-03
   1 F= -.71049257E+03 E0= -.71049257E+03  d E =-.124536E-77
  in kB      -0.49587    -0.42884    -0.44312    -0.04347    -0.01791     5.50216
  largest force 6.6 meV/Å
```

The last point's cell, positions and forces are:

```
  volume of cell :     1622.41
      direct lattice vectors                 reciprocal lattice vectors
     7.163151536  0.019894625 -0.007131623     0.139556655  0.028113349  0.031517239
    -2.926808093 14.547027156 -0.016184851    -0.000186620  0.068709727  0.004230293
    -3.320443273 -0.967356904 15.565627553     0.000063746  0.000084324  0.064262956

 POSITION                                       TOTAL-FORCE (eV/Angst)
 -----------------------------------------------------------------------------------
      2.21431     -0.64988     12.47749         0.000598      0.000709     -0.000471
      1.51272      0.64171      3.92753         0.001243     -0.001330     -0.000094
      0.79739      1.25690     14.54657        -0.000227      0.000486      0.000729
      1.04445     12.59546      0.21776         0.000524     -0.001168      0.000575
      0.54500     13.54804      6.30519        -0.000931     -0.000439     -0.000083
     -3.67927     13.06618     10.57107         0.000610     -0.000396      0.000417
     -1.70657     10.37746      9.66123        -0.000493      0.000432      0.001193
     -1.48518     11.52598      7.94954        -0.000069      0.000121     -0.000605
      0.65037     13.18424      2.15627         0.000330     -0.000065      0.000652
      1.38387      0.64817      9.08351        -0.000252     -0.000556     -0.000197
      3.93601      2.92517      0.91068        -0.000309     -0.000945      0.000064
      1.54351      1.60425      7.26498        -0.000626      0.000065     -0.000475
     -0.80451      3.34257     11.53154         0.001032      0.000476     -0.000290
     -1.58172      5.17439      2.78024        -0.000568     -0.000585     -0.000059
     -2.81147      5.40595     13.27976        -0.000647     -0.000658     -0.000795
     -2.86797      1.42836     14.47876        -0.000298      0.000203      0.000361
      0.17272      3.97555      5.54292        -0.003060     -0.001398     -0.000283
      2.28128      5.18372      9.63352        -0.000631     -0.001044     -0.000731
     -2.09341      1.16709      9.06964        -0.000610     -0.000193     -0.000385
     -1.98080      2.22247      7.30311         0.001347      0.000206     -0.001829
      0.24571      3.05356      0.86317         0.000461      0.000019      0.000333
     -1.93551      6.33558      8.22890         0.000055     -0.000236      0.001183
     -3.11640      6.08475     15.20532         0.001708     -0.000055     -0.000206
     -0.71785      8.49204      5.12870         0.000178     -0.000939     -0.000787
     -3.86543     10.16263     13.16179         0.001130      0.000847     -0.000188
      1.72557      8.78263      2.04515         0.000585     -0.001884     -0.000586
      1.36143     11.49942     15.35924        -0.000801     -0.001967     -0.000529
      0.68626      5.66341     13.58996        -0.001539      0.000656      0.000464
     -2.82199     10.89428      4.46568        -0.000542     -0.000425      0.000310
     -0.20094      7.74768     11.11859         0.000724      0.000705      0.000308
      2.18988      7.23736      7.11679        -0.000450      0.000410      0.001123
      2.92566      7.83861      5.29048        -0.001078      0.000334     -0.000211
      0.34301      6.29827     15.52149        -0.001194     -0.001523      0.000193
      1.72504     10.02014      9.72824        -0.000464     -0.000478      0.001252
     -2.80681     13.01965      1.74939         0.000167      0.000487     -0.000811
      2.02454     10.97483      7.93048         0.000174      0.000241      0.000296
     -3.85006     13.38670     13.57851         0.000832      0.001059      0.001577
     -3.56629      7.71689     10.93266        -0.000634     -0.001396     -0.000255
      1.23186     10.86066      4.55805         0.001050     -0.000244      0.000514
     -1.81289      8.65104      2.25890         0.000513     -0.000340     -0.000208
      1.76029      0.07782      1.86141        -0.000214      0.000697     -0.001343
     -0.55553     -0.52848      8.63256         0.000647     -0.000570     -0.000775
      0.49088     12.67165      8.28834        -0.000878      0.000047      0.001059
      2.62511     -0.16350     14.60011         0.000204     -0.000700      0.001309
      5.58574      4.55204      0.72347        -0.000259     -0.000437     -0.001213
      3.28155      5.26096      7.67329         0.001850     -0.000069     -0.001425
      0.03426      3.26813      7.65161         0.002350      0.002180      0.001649
     -0.95580      4.07368     13.60828        -0.001604     -0.001230     -0.000000
     -1.48794      7.72329     15.46465         0.002621      0.004693     -0.001705
     -0.12281      8.78216      9.15569        -0.001136     -0.001053      0.000148
     -2.59898      9.34673      6.05636         0.000223      0.000520      0.000424
     -3.95314     10.06742     15.31303        -0.001359     -0.000024     -0.000898
      5.30108      1.42368      3.93001        -0.000037     -0.000727     -0.000645
      2.68495      2.64898     11.62830        -0.000569      0.000240     -0.001175
      1.98584      5.45644      2.73373         0.000069     -0.002432      0.001130
     -0.42977     10.50691     12.79256        -0.000513      0.001267     -0.000093
      1.11675     13.45346     10.95064        -0.002372      0.001841     -0.001941
     -1.57854     12.88433      5.11897         0.000343      0.002662     -0.000437
     -0.50105      5.35733     10.10956         0.004892      0.004064      0.001719
     -0.48778      6.25598      5.91342        -0.002094     -0.000163      0.002750
 -----------------------------------------------------------------------------------
    total drift:                                0.000550     -0.001640      0.005476
```

The levels, in eV, are:

```
on the mesh  k = 0.3333 0.0000 0.0000  highest filled 2.1955  lowest empty 4.1684
on the mesh  k = 0.0000 0.0000 0.0000  highest filled 2.1384  lowest empty 3.9071
```

The gap is 3.9071 − 2.1955 = 1.7116 eV.

Step 4:

```
point 1
DAV:  20    -0.709848015927E+03   -0.36000E-06   -0.84411E-06  3840   0.981E-03
   1 F= -.70984802E+03 E0= -.70984802E+03  d E =-.288726E-41
  in kB      -1.31590     0.15234    -3.36555     1.04208     0.04399    18.36017
  largest force 480.2 meV/Å
point 2
DAV:  23    -0.710128869220E+03   -0.69544E-06   -0.12240E-05  4192   0.105E-02
   1 F= -.71012887E+03 E0= -.71012887E+03  d E =-.494751E-35
  in kB      -0.56644    -0.11222    -0.09538    -0.08817     0.24063     6.40135
  largest force 94.6 meV/Å
point 3
DAV:  13    -0.710143769388E+03    0.21586E-05   -0.21397E-05  5416   0.242E-02
   1 F= -.71014377E+03 E0= -.71014377E+03  d E =-.842938E-38
  in kB      -0.45624    -0.33725    -0.17380     0.05158     0.01824     7.21324
  largest force 54.4 meV/Å
point 4
DAV:  11    -0.710148353360E+03    0.80455E-06   -0.51740E-06  3760   0.121E-02
   1 F= -.71014835E+03 E0= -.71014835E+03  d E =-.120761E-38
  in kB      -0.40608    -0.39323    -0.43307    -0.06408    -0.01438     7.54780
  largest force 31.1 meV/Å
point 5
DAV:  12    -0.710150426930E+03    0.13512E-05   -0.14540E-05  3880   0.139E-02
   1 F= -.71015043E+03 E0= -.71015043E+03  d E =-.122499E-37
  in kB      -0.57470    -0.55056    -0.63641    -0.10567     0.03864     7.30632
  largest force 27.4 meV/Å
point 6
DAV:  11    -0.710152226918E+03    0.88997E-06   -0.55823E-06  3888   0.114E-02
   1 F= -.71015223E+03 E0= -.71015223E+03  d E =-.370291E-39
  in kB      -0.44451    -0.41598    -0.43204    -0.06970     0.04326     7.03930
  largest force 29.8 meV/Å
point 7
DAV:  20    -0.710150296142E+03   -0.74138E-06   -0.18925E-05  4688   0.113E-02
   1 F= -.71015030E+03 E0= -.71015030E+03  d E =-.186983E-43
  in kB      -0.38299    -0.53115    -0.43098    -0.00120     0.13954     6.34350
  largest force 38.8 meV/Å
point 8
DAV:  21    -0.710150301974E+03    0.26230E-05   -0.34469E-06  3432   0.129E-02
   1 F= -.71015030E+03 E0= -.71015030E+03  d E =-.125696E-52
  in kB      -0.40624    -0.55084    -0.44910     0.00067     0.14133     6.34545
  largest force 39.2 meV/Å
point 9
DAV:  15    -0.710153979013E+03    0.12288E-06   -0.18260E-05  5184   0.181E-02
   1 F= -.71015398E+03 E0= -.71015398E+03  d E =-.116205E-42
  in kB      -0.33912    -0.29721    -0.42145    -0.08912     0.01364     6.75940
  largest force 18.9 meV/Å
point 10
DAV:  14    -0.710154833846E+03   -0.65232E-06   -0.30153E-06  2928   0.816E-03
   1 F= -.71015483E+03 E0= -.71015483E+03  d E =-.334801E-42
  in kB      -0.35842    -0.34604    -0.37716    -0.03872    -0.01316     6.78874
  largest force 50.3 meV/Å
point 11
DAV:  10    -0.710154500893E+03   -0.50038E-06   -0.66499E-06  4320   0.135E-02
   1 F= -.71015450E+03 E0= -.71015450E+03  d E =-.157339E-40
  in kB      -0.58046    -0.53615    -0.55725    -0.04221    -0.01848     6.74049
  largest force 11.0 meV/Å
point 12
DAV:   9    -0.710154624728E+03   -0.88307E-06   -0.65158E-06  3648   0.872E-03
   1 F= -.71015462E+03 E0= -.71015462E+03  d E =-.820772E-41
  in kB      -0.52320    -0.42190    -0.46442    -0.03503    -0.01455     6.73926
  largest force 14.8 meV/Å
```

The last point's cell, positions and forces are:

```
  volume of cell :     1633.33
      direct lattice vectors                 reciprocal lattice vectors
     7.141270089  0.049577160 -0.007141098     0.139878045  0.027601965  0.038555472
    -2.856297503 14.517919210 -0.030859225    -0.000473375  0.068796258  0.004232713
    -4.141538410 -0.996845558 15.739016193     0.000062537  0.000147411  0.063562165

 POSITION                                       TOTAL-FORCE (eV/Angst)
 -----------------------------------------------------------------------------------
      1.61499     -0.64945     12.61727         0.002670     -0.000638     -0.002762
      1.46947      0.56192      3.89927        -0.001259     -0.002176      0.000374
      0.12552      1.19076     14.68525         0.001429      0.003198      0.001450
      1.23266     12.58949      0.19587        -0.004335     -0.002712     -0.000209
      0.16130     13.51903      6.47094         0.001547      0.000385      0.000689
     -4.17788     13.07456     10.70914         0.001328     -0.000513      0.000798
     -2.21447     10.31791      9.72983         0.001118      0.000096      0.001393
     -1.95291     11.48807      8.04227         0.000475     -0.001521     -0.000200
      0.79110     13.13603      2.13649        -0.002270     -0.000954      0.000220
      0.85554      0.60791      9.20627         0.000509     -0.002029      0.001965
      4.02042      2.85381      0.88001        -0.003040     -0.004191     -0.001070
      1.02815      1.56970      7.39196         0.001494      0.000224     -0.000147
     -1.37820      3.36502     11.70158         0.000420      0.002052      0.001004
     -1.53820      5.12507      2.76950        -0.001766     -0.003599      0.001725
     -3.49397      5.36987     13.42602         0.000534     -0.000475      0.000408
     -3.52613      1.45085     14.63972         0.002819      0.001770     -0.000235
     -0.19519      3.96755      5.69115         0.000558      0.001772     -0.000052
      1.76393      5.16700      9.62731        -0.000289     -0.000248     -0.000117
     -2.61404      1.21441      9.16614         0.000596     -0.001958     -0.000109
      4.66051      2.27266      7.36541         0.001277      0.003370     -0.002173
      0.35039      3.08555      0.84927        -0.000126     -0.001090      0.000236
     -2.39063      6.33646      8.26914         0.002846      0.001388     -0.001133
     -3.88221      6.01460     15.34868         0.002264      0.001064     -0.001841
     -1.14787      8.46217      5.12375        -0.002662      0.000461     -0.002089
     -4.42743     10.13856     13.24014        -0.004287      0.000696     -0.002238
      1.68119      8.78863      2.07783         0.000290     -0.000807      0.002624
     -6.43170     11.31072     15.47397        -0.000372     -0.005087     -0.013873
     -0.02388      5.76137     13.81262         0.001568      0.000749      0.000876
     -3.20412     10.93066      4.55626         0.000843      0.001778      0.001068
     -0.72192      7.69522     11.22990        -0.001779     -0.000720     -0.000893
      1.73955      7.29580      7.16614        -0.001195     -0.000568      0.001254
      2.48768      7.88474      5.33882        -0.000050      0.000464     -0.000296
      3.71091      7.30244      0.02006         0.000015      0.000736      0.001199
      1.22049      9.96842      9.88020        -0.000607      0.001160     -0.001102
     -2.63549     12.80658      1.70107        -0.004187      0.001900      0.009650
      1.55087     10.92430      8.08907        -0.001306      0.000730      0.000058
     -4.48098     13.32795     13.72221         0.001356     -0.001016     -0.000536
     -4.09247      7.63678     11.03954         0.002057     -0.001230      0.000143
      0.86053     10.83479      4.68686         0.000213     -0.000086     -0.000138
     -1.98604      9.01855      2.21154        -0.002288      0.005011      0.000377
      1.77135     -0.01674      1.84347         0.004439      0.002957      0.001257
     -1.11345     -0.52457      8.77128         0.001683      0.003165      0.000444
      0.02100     12.61582      8.43539         0.001899      0.001266     -0.000517
      1.99922     -0.16364     14.74423        -0.003232     -0.003156      0.003147
      5.61484      4.54186      0.71403        -0.000190      0.001267     -0.002614
      2.79314      5.28950      7.70029        -0.000633     -0.000662     -0.000310
     -0.46184      3.25002      7.78594        -0.000884     -0.001588     -0.001488
     -1.59289      4.10407     13.77741        -0.002187     -0.001617     -0.001597
     -2.30005      7.68784     15.67350        -0.005043     -0.002404     -0.002468
     -0.61125      8.72540      9.26603         0.002209      0.000023     -0.001344
     -2.98732      9.33346      6.10709         0.002051      0.000231      0.000966
     -4.51901      9.98265     15.38549         0.005940      0.001523      0.003746
      5.24950      1.41002      3.99916        -0.001192      0.003665     -0.003619
      2.07814      2.65803     11.71478         0.000864     -0.000168      0.000203
      1.99294      5.47105      2.76786        -0.001807      0.000530     -0.000442
     -1.02731     10.48277     12.85275        -0.000087     -0.000620      0.000573
      0.57424     13.45325     11.04003        -0.000260     -0.002315      0.004438
     -1.87124     12.86088      5.16429        -0.004399     -0.001952     -0.003299
     -1.18517      5.31327     10.21805        -0.002119     -0.001322      0.001623
     -0.87923      6.24958      5.96222         0.006539      0.003794      0.005004
 -----------------------------------------------------------------------------------
    total drift:                                0.010385     -0.007927      0.008393
```

The levels, in eV, are:

```
on the mesh  k = 0.3333 0.0000 0.0000  highest filled 2.1610  lowest empty 4.1193
on the mesh  k = 0.0000 0.0000 0.0000  highest filled 2.1005  lowest empty 3.9254
```

The gap is 3.9254 − 2.1610 = 1.7644 eV.

Step 5:

```
point 1
DAV:  20    -0.709435513453E+03   -0.96977E-06   -0.32134E-06  3136   0.822E-03
   1 F= -.70943551E+03 E0= -.70943551E+03  d E =-.120534E-23
  in kB      -1.26224     0.12177    -4.19513     1.24340     0.15026    19.70271
  largest force 537.2 meV/Å
point 2
DAV:  17    -0.709748815991E+03    0.24593E-05   -0.24387E-05  5472   0.207E-02
   1 F= -.70974882E+03 E0= -.70974882E+03  d E =-.825776E-18
  in kB      -0.37552    -0.05121     0.14652    -0.04377     0.26784     7.66135
  largest force 150.3 meV/Å
point 3
DAV:  18    -0.709772591375E+03    0.13758E-05   -0.82558E-06  3480   0.116E-02
   1 F= -.70977259E+03 E0= -.70977259E+03  d E =-.386923E-20
  in kB      -0.43610    -0.35744    -0.37026    -0.10327     0.04674     7.66772
  largest force 27.2 meV/Å
point 4
DAV:  12    -0.709781284373E+03    0.16936E-05   -0.14625E-05  4912   0.160E-02
   1 F= -.70978128E+03 E0= -.70978128E+03  d E =-.432179E-23
  in kB      -0.77141    -0.61875    -0.82377    -0.08998    -0.03780     7.76639
  largest force 74.5 meV/Å
point 5
DAV:  13    -0.709781631820E+03    0.17634E-06   -0.98366E-06  3496   0.953E-03
   1 F= -.70978163E+03 E0= -.70978163E+03  d E =-.293334E-26
  in kB      -0.58909    -0.29320    -0.68830    -0.00447     0.01403     7.73552
  largest force 66.8 meV/Å
point 6
DAV:  17    -0.709785348949E+03    0.18883E-05   -0.74446E-06  3944   0.121E-02
   1 F= -.70978535E+03 E0= -.70978535E+03  d E =-.600822E-26
  in kB      -0.45179    -0.45749    -0.39197     0.04529     0.13921     7.63029
  largest force 75.6 meV/Å
point 7
DAV:  15    -0.709788213928E+03    0.14883E-05   -0.71562E-06  3472   0.740E-03
   1 F= -.70978821E+03 E0= -.70978821E+03  d E =-.149037E-24
  in kB      -0.48353    -0.40104    -0.46108    -0.06312     0.05721     7.36452
  largest force 65.8 meV/Å
point 8
DAV:  18    -0.709777667300E+03   -0.10130E-05   -0.61349E-06  3360   0.587E-03
   1 F= -.70977767E+03 E0= -.70977767E+03  d E =-.327475E-22
  in kB      -0.11666    -0.25912    -0.41345    -0.23604    -0.00408     6.90719
  largest force 249.2 meV/Å
point 9
DAV:  14    -0.709788314564E+03   -0.17744E-05   -0.63290E-06  3528   0.879E-03
   1 F= -.70978831E+03 E0= -.70978831E+03  d E =-.130130E-24
  in kB      -0.46775    -0.44030    -0.53133    -0.05104    -0.07571     7.30898
  largest force 61.1 meV/Å
point 10
DAV:  15    -0.709789290663E+03   -0.36524E-06   -0.39752E-06  3456   0.722E-03
   1 F= -.70978929E+03 E0= -.70978929E+03  d E =-.420173E-24
  in kB      -0.44547    -0.42713    -0.41502    -0.04448     0.00255     7.33124
  largest force 24.9 meV/Å
point 11
DAV:  15    -0.709788497943E+03   -0.15400E-05   -0.43052E-06  3240   0.705E-03
   1 F= -.70978850E+03 E0= -.70978850E+03  d E =-.113369E-22
  in kB      -0.43520    -0.48942    -0.49104    -0.01856     0.03358     7.33246
  largest force 62.8 meV/Å
point 12
DAV:  18    -0.709789533786E+03   -0.19274E-05   -0.63758E-06  3128   0.839E-03
   1 F= -.70978953E+03 E0= -.70978953E+03  d E =-.295396E-23
  in kB      -0.50689    -0.49939    -0.52570    -0.03754    -0.00305     7.36300
  largest force 24.8 meV/Å
point 13
DAV:  21    -0.709789531515E+03   -0.15448E-05   -0.13231E-05  4192   0.943E-03
   1 F= -.70978953E+03 E0= -.70978953E+03  d E =-.490467E-29
  in kB      -0.46260    -0.44699    -0.48464    -0.03596    -0.00532     7.36457
  largest force 8.3 meV/Å
```

The last point's cell, positions and forces are:

```
  volume of cell :     1647.68
      direct lattice vectors                 reciprocal lattice vectors
     7.103669500  0.059818100 -0.006747000     0.140588081  0.027008667  0.045482609
    -2.819028700 14.597188700  0.045539000    -0.000572229  0.068383962  0.003804930
    -4.955431100 -0.924274800 15.866239900     0.000061426 -0.000184789  0.063035326

 POSITION                                       TOTAL-FORCE (eV/Angst)
 -----------------------------------------------------------------------------------
      1.04699     -0.57636     12.66996        -0.000271     -0.000291     -0.000483
      1.37888      0.50139      3.88423         0.001274      0.000374     -0.000424
     -0.56020      1.21629     14.69824         0.000322      0.000641     -0.000243
      1.29981     12.64266      0.31746         0.000115     -0.000872      0.000580
     -0.25232     13.63876      6.67876        -0.000249      0.000390      0.000480
     -4.66582     13.22149     10.88381         0.000004     -0.000061      0.000141
     -2.74645     10.37954      9.79905         0.000166     -0.000610     -0.000148
     -2.43272     11.59194      8.15329        -0.000540      0.000203      0.000227
      0.79436     13.15694      2.25269         0.000312     -0.001745     -0.000095
      0.37822      0.62593      9.31860         0.000088      0.000849     -0.000254
      4.06066      2.71023      0.78170         0.000134      0.000445      0.000086
      0.57254      1.64202      7.53791        -0.000337      0.000337      0.000746
     -1.96448      3.52568     11.88650        -0.001418     -0.000297      0.000299
     -1.55065      4.83656      2.85505         0.000688     -0.001589     -0.002983
     -4.20134      5.42594     13.60269        -0.000567      0.000093      0.000102
     -4.18327      1.56059     14.76102        -0.000038      0.000114      0.000175
     -0.50041      4.07178      5.89313        -0.000923      0.001939      0.000091
      1.30903      5.28324      9.66331         0.000351     -0.001314      0.002209
     -3.07240      1.32908      9.26469         0.000079      0.000222      0.000200
      4.18607      2.39565      7.46264        -0.000284     -0.000141      0.000423
      0.42768      3.07968      0.84582         0.000338      0.000080     -0.000058
     -2.79993      6.45191      8.30576        -0.001874     -0.002114      0.001970
     -4.63809      6.04790     15.52315         0.000294      0.000235      0.000886
     -1.59498      8.48634      5.01162        -0.000631      0.001011     -0.001846
     -5.09386     10.28164     13.42033        -0.000207     -0.000842      0.000652
      1.57011      8.82386      2.15057         0.000130      0.000007      0.000714
     -7.16791     11.40157     15.62795        -0.000130      0.001725     -0.000932
     -0.75872      5.98552     14.06207         0.000363      0.001008     -0.000758
     -3.58220     11.07752      4.65414        -0.000773      0.001600     -0.000914
     -1.28918      7.78522     11.36800        -0.001051      0.000069     -0.000762
      1.29716      7.47167      7.24693         0.000528      0.000455     -0.001924
      2.04192      8.02892      5.40676        -0.001688     -0.000477      0.000797
      3.75875      7.36685      0.15962        -0.000103     -0.000105     -0.001331
      0.69048     10.05764     10.06646        -0.000172     -0.000252      0.000010
     -2.61598     12.84489      1.71557        -0.000213      0.002734     -0.001084
      1.06092     11.00924      8.28141        -0.000587      0.000259      0.000351
     -5.16295     13.44038     13.90739         0.000355     -0.000693      0.000164
     -4.66536      7.71808     11.26274        -0.000711     -0.000276     -0.000132
      0.46345     10.91546      4.89616        -0.000173      0.000319     -0.000087
     -2.29824      9.54623      2.17832         0.000397     -0.002371      0.000234
      1.75666     -0.06234      1.83712         0.001503      0.002294      0.000173
     -1.62064     -0.45225      8.87329        -0.000195     -0.000098      0.000132
     -0.46630     12.69715      8.61711         0.000030     -0.000061      0.000762
      1.34613     -0.08276     14.80521        -0.000149     -0.000417     -0.000207
      5.59223      4.45518      0.74973        -0.000050     -0.000640      0.003509
      2.31954      5.43565      7.74367        -0.000054      0.001200     -0.002966
     -0.89734      3.33989      7.96077         0.000130      0.000116     -0.000953
     -2.24259      4.25466     13.96648        -0.000518     -0.000401     -0.000493
     -3.12023      7.76195     15.88781         0.000349      0.000715      0.000038
     -1.11487      8.79781      9.40018        -0.001228     -0.000542      0.001028
     -3.32802      9.40885      6.12930        -0.001372      0.000528      0.001383
     -5.22030     10.09791     15.56255        -0.000437      0.000641      0.000165
      5.15415      1.50173      4.08392         0.001815      0.000645     -0.000822
      1.48546      2.74435     11.76486        -0.002047      0.000738      0.001390
      1.95778      5.52105      2.83537         0.001269     -0.000104     -0.001630
     -1.70080     10.63240     12.92833         0.001975     -0.001112     -0.000407
      0.03461     13.60551     11.15626         0.000788      0.000622     -0.001250
     -2.18141     12.95058      5.25941        -0.001514     -0.001680      0.001286
     -1.89505      5.39653     10.33892         0.001317      0.001957     -0.001288
     -1.23866      6.35075      6.01601         0.005388     -0.005458      0.003067
 -----------------------------------------------------------------------------------
    total drift:                               -0.009216      0.004825     -0.000292
```

The levels, in eV, are:

```
on the mesh  k = 0.3333 0.0000 0.0000  highest filled 2.1129  lowest empty 4.0493
on the mesh  k = 0.0000 0.0000 0.0000  highest filled 2.0462  lowest empty 3.9278
```

The gap is 3.9278 − 2.1129 = 1.8149 eV.

Step 6:

```
point 1
DAV:  22    -0.709026466991E+03    0.23162E-05   -0.14091E-06  2880   0.816E-03
   1 F= -.70902647E+03 E0= -.70902647E+03  d E =-.270685E-33
  in kB      -0.94504     0.22846    -4.99451     1.34329     0.20420    20.42729
  largest force 575.9 meV/Å
point 2
DAV:  17    -0.709352795224E+03   -0.24658E-06   -0.65439E-06  3872   0.921E-03
   1 F= -.70935280E+03 E0= -.70935280E+03  d E =-.830918E-38
  in kB      -0.55716    -0.07728    -0.08424    -0.17893     0.27692     7.66883
  largest force 107.5 meV/Å
point 3
DAV:  15    -0.709363295039E+03    0.17406E-05   -0.48605E-06  3296   0.116E-02
   1 F= -.70936330E+03 E0= -.70936330E+03  d E =-.214671E-15
  in kB      -0.74294    -0.13174    -0.13979     0.08900     0.04304     7.84110
  largest force 88.0 meV/Å
point 4
DAV:  13    -0.709374945218E+03   -0.10521E-05   -0.74383E-06  3848   0.903E-03
   1 F= -.70937495E+03 E0= -.70937495E+03  d E =-.294495E-34
  in kB      -0.63699    -0.58179    -0.69708    -0.11888     0.02701     8.05887
  largest force 71.9 meV/Å
point 5
DAV:  15    -0.709372181484E+03   -0.89378E-07   -0.45196E-06  3472   0.719E-03
   1 F= -.70937218E+03 E0= -.70937218E+03  d E =-.213689E-26
  in kB      -0.52087    -0.64202    -0.68419    -0.13302     0.17348     7.84573
  largest force 134.5 meV/Å
point 6
DAV:  16    -0.709380282438E+03    0.94966E-07   -0.94008E-06  4104   0.106E-02
   1 F= -.70938028E+03 E0= -.70938028E+03  d E =-.181704E-25
  in kB      -0.40497    -0.38307    -0.44769    -0.09153     0.04208     7.55656
  largest force 81.2 meV/Å
point 7
DAV:  18    -0.709380280506E+03    0.22485E-05   -0.63809E-06  4048   0.193E-02
   1 F= -.70938028E+03 E0= -.70938028E+03  d E =-.244284E-33
  in kB      -0.54164    -0.47194    -0.56688    -0.10668     0.06094     7.55846
  largest force 52.3 meV/Å
point 8
DAV:  13    -0.709382464965E+03   -0.79744E-07   -0.12663E-05  4144   0.914E-03
   1 F= -.70938246E+03 E0= -.70938246E+03  d E =-.287785E-27
  in kB      -0.41332    -0.28076    -0.35345    -0.06474    -0.00249     7.48499
  largest force 13.2 meV/Å
point 9
DAV:  15    -0.709382776665E+03   -0.74707E-06   -0.35320E-06  3208   0.884E-03
   1 F= -.70938278E+03 E0= -.70938278E+03  d E =-.599274E-26
  in kB      -0.57348    -0.37303    -0.47197    -0.02757    -0.02265     7.36776
  largest force 44.6 meV/Å
point 10
DAV:  16    -0.709384526582E+03    0.12165E-05   -0.28127E-06  3080   0.618E-03
   1 F= -.70938453E+03 E0= -.70938453E+03  d E =-.862554E-25
  in kB      -0.51984    -0.39255    -0.45929    -0.04458    -0.00042     7.30834
  largest force 70.1 meV/Å
point 11
DAV:  14    -0.709382810392E+03    0.24725E-05   -0.74349E-06  4184   0.105E-02
   1 F= -.70938281E+03 E0= -.70938281E+03  d E =-.721302E-23
  in kB      -0.34572    -0.48214    -0.34615    -0.11799     0.04114     7.20451
  largest force 86.5 meV/Å
point 12
DAV:  12    -0.709368647895E+03   -0.24613E-06   -0.13902E-05  4392   0.103E-02
   1 F= -.70936865E+03 E0= -.70936865E+03  d E =-.112365E-20
  in kB      -0.27818    -0.60353    -0.26453    -0.25589     0.07202     7.08168
  largest force 152.2 meV/Å
point 13
DAV:  13    -0.709379240609E+03    0.52634E-07   -0.20758E-05  4792   0.120E-02
   1 F= -.70937924E+03 E0= -.70937924E+03  d E =-.182523E-18
  in kB      -0.28420    -0.59099    -0.36599    -0.18836     0.03969     7.04411
  largest force 131.3 meV/Å
point 14
DAV:  19    -0.709379264866E+03    0.95586E-06   -0.17590E-06  3072   0.702E-03
   1 F= -.70937926E+03 E0= -.70937926E+03  d E =-.320033E-20
  in kB      -0.19317    -0.47937    -0.25758    -0.19617     0.03340     7.04272
  largest force 134.0 meV/Å
point 15
DAV:  16    -0.709387478072E+03    0.76571E-06   -0.15662E-06  3032   0.623E-03
   1 F= -.70938748E+03 E0= -.70938748E+03  d E =-.186773E-20
  in kB      -0.66338    -0.55996    -0.66154    -0.08988     0.00570     6.96067
  largest force 40.7 meV/Å
point 16
DAV:  11    -0.709389373243E+03    0.29434E-05   -0.12218E-05  5008   0.145E-02
   1 F= -.70938937E+03 E0= -.70938937E+03  d E =-.847919E-20
  in kB      -0.48802    -0.32850    -0.42253    -0.03862    -0.00092     6.95242
  largest force 38.9 meV/Å
point 17
DAV:  14    -0.709388985303E+03    0.21252E-06   -0.33744E-06  3352   0.853E-03
   1 F= -.70938899E+03 E0= -.70938899E+03  d E =-.106951E-16
  in kB      -0.34612    -0.20928    -0.14670    -0.05016    -0.04166     6.83434
  largest force 78.5 meV/Å
point 18
DAV:  13    -0.709393970180E+03   -0.69413E-07   -0.93198E-06  3688   0.976E-03
   1 F= -.70939397E+03 E0= -.70939397E+03  d E =-.113703E-17
  in kB      -0.26964    -0.18464    -0.14712    -0.07573    -0.05487     6.77723
  largest force 62.6 meV/Å
point 19
DAV:  15    -0.709406839765E+03   -0.53368E-06   -0.39908E-06  3512   0.887E-03
   1 F= -.70940684E+03 E0= -.70940684E+03  d E =-.367731E-20
  in kB      -0.38969    -0.27887    -0.52852    -0.16315    -0.10865     6.52729
  largest force 83.9 meV/Å
point 20
DAV:  13    -0.709412113817E+03    0.17698E-05   -0.23950E-05  5640   0.189E-02
   1 F= -.70941211E+03 E0= -.70941211E+03  d E =-.236672E-22
  in kB      -0.39939    -0.41230    -0.68815    -0.10768    -0.11969     6.41502
  largest force 146.6 meV/Å
```

The last point's cell, positions and forces are:

```
  volume of cell :     1668.49
      direct lattice vectors                 reciprocal lattice vectors
     6.981645452 -0.003746469 -0.005878466     0.143291161  0.027284118  0.052030584
    -2.907615802 14.882234941  0.203476283     0.000038567  0.067160708  0.003001316
    -5.693745996 -0.714204429 16.054978477     0.000051977 -0.000841186  0.062266989

 POSITION                                       TOTAL-FORCE (eV/Angst)
 -----------------------------------------------------------------------------------
      0.39679     -0.37308     12.82945         0.000658      0.002461      0.000679
      1.32805      0.38806      3.89249         0.001163      0.000496     -0.001006
     -1.32621      1.33664     14.86401         0.001686     -0.001584     -0.001803
      1.15566     12.86736      0.46649         0.002117     -0.008392      0.002342
     -0.75600     13.93464      7.06952        -0.008108     -0.006530      0.021214
     -5.34813     13.74890     11.11954         0.001380      0.000671     -0.002960
     -3.61741     10.71163      9.91709         0.010666      0.003739      0.008585
     -3.23324     12.00234      8.35288         0.001029     -0.016258     -0.005041
      0.62750     13.33812      2.40674        -0.000174      0.008036     -0.002158
     -0.04183      0.80092      9.46162        -0.000239      0.003416      0.008398
      4.01122      2.56641      0.76812         0.003640      0.002492      0.006060
      0.23077      1.79845      7.67893         0.006901     -0.010038     -0.002559
     -2.79217      3.79324     12.21919         0.058487     -0.003193      0.032242
     -1.60065      4.79359      2.87062         0.002728     -0.001876     -0.003392
     -5.03752      5.54983     14.01481        -0.010613      0.012795     -0.003798
     -4.84558      1.83614     14.98479        -0.006330     -0.002450     -0.003922
     -0.67897      4.16017      5.93526        -0.001042     -0.010490      0.008646
      1.33484      5.52155      9.95220        -0.137019      0.002455      0.052018
     -3.42513      1.70090      9.40151         0.003499     -0.008089     -0.006218
     -3.19121      2.66528      7.59446         0.012632     -0.002705     -0.001447
      0.46874      3.14123      0.87429        -0.002433      0.001389      0.002518
     -2.85495      6.36452      8.22982         0.038089      0.026080      0.022820
     -5.44266      6.24636     15.91414        -0.003227      0.002854     -0.012081
     -1.78160      8.57014      4.90035        -0.009976      0.012723      0.001810
     -5.92307     10.73119     13.73636        -0.006379      0.001409     -0.000582
      1.42990      8.97765      2.22731         0.000492      0.001161     -0.010974
     -8.02972     11.87552     15.90418         0.000459     -0.000468      0.000734
     -1.64007      6.34220     14.31173        -0.007016     -0.003513      0.022594
     -3.68639     11.21937      4.74749         0.006982     -0.000538     -0.001190
     -2.39534      8.13697     11.57835         0.015619     -0.008706     -0.022752
      1.02856      7.77357      7.49307         0.015482      0.002125     -0.003703
      1.74264      8.21955      5.60785         0.002681     -0.005689      0.018458
      3.68104      7.54226      0.22623        -0.003641     -0.001441     -0.013458
     -0.18731     10.23925     10.38960         0.001630     -0.006139     -0.011058
     -2.76279     13.11977      1.79712        -0.001116     -0.010548      0.002566
      0.23013     11.22849      8.63561        -0.011361      0.003534      0.001435
     -5.99673     13.87629     14.15835        -0.002281      0.000131     -0.004716
     -5.79753      7.97577     12.02497        -0.009279     -0.009664     -0.003561
      0.21942     11.14506      5.23411         0.003002     -0.001479      0.002180
     -2.40613      9.88507      2.19747        -0.003240     -0.000970     -0.002745
     -1.17786     14.76897      2.03174        -0.004701     -0.004083     -0.003241
     -2.11224     -0.16379      8.98326         0.004110     -0.012258      0.005900
     -1.22575     12.96410      8.95088         0.013075      0.007062     -0.016154
      0.61168      0.09199     14.98036         0.008580      0.000863     -0.000057
      5.46193      4.36980      0.75933         0.003309      0.010366      0.003602
      2.01206      5.67639      7.85637         0.046944      0.006987     -0.070545
     -1.13718      3.61116      8.05828        -0.008901     -0.001399     -0.023454
     -2.99851      4.49695     14.30723         0.014197     -0.006805     -0.023980
     -4.00467      8.04701     16.16108        -0.002154     -0.005144      0.011965
     -2.01368      9.08523      9.59161        -0.010608     -0.010572      0.013497
     -3.37801      9.53009      6.19152         0.013441      0.007603     -0.006201
     -6.09453     10.55516     15.88087         0.007477     -0.002243     -0.007199
      4.99866      1.48833      4.20362        -0.001650      0.002175      0.000204
      0.58463      2.96773     11.98380        -0.001975     -0.000480      0.004148
      1.88363      5.67479      2.92354         0.001570      0.001089      0.000570
     -2.56005     11.13575     13.03119        -0.000988     -0.004907     -0.002670
     -0.76651     14.17927     11.34251        -0.035127      0.011607     -0.011032
     -2.42808     13.17120      5.38986         0.005684      0.010684     -0.018065
     -3.03505      5.76898     10.75385         0.016158      0.025176      0.007647
     -1.34337      6.44520      5.84649        -0.035993     -0.002927      0.040893
 -----------------------------------------------------------------------------------
    total drift:                               -0.015800     -0.011540      0.000320
```

The levels, in eV, are:

```
on the mesh  k = 0.3333 0.0000 0.0000  highest filled 2.0719  lowest empty 3.9983
on the mesh  k = 0.0000 0.5000 0.5000  highest filled 2.0366  lowest empty 3.9176
```

The gap is 3.9176 − 2.0719 = 1.8457 eV.

The table follows the longest of each kind of bond that the unstrained crystal has, which are the contacts within 1.2 times an atom's nearest distance and under 1 Å longer than the sum of the covalent radii, or else under 1.1 times that sum, counting only a cation's distances to anions. Together, the steps are:

| strain (%) | stress (GPa) | energy (meV/atom) | volume (Å³/atom) | space group | gap on the mesh (eV) | longest Ag–S (Å) | longest As–S (Å) | longest Hg–S (Å) | longest K–S (Å) | longest Rb–S (Å) |
| --- | --- | --- | --- | --- | --- | --- | --- | --- | --- | --- |
| 0.00 | 0.000 | 0.00 | 26.663 | P1 | 1.754 | 2.578 | 2.354 | 2.707 | 3.695 | 4.125 |
| 5.36 | 0.209 | 1.03 | 26.753 | P1 | 1.659 | 2.592 | 2.360 | 2.742 | 3.758 | 4.488 |
| 10.71 | 0.344 | 3.29 | 26.872 | P1 | 1.643 | 2.598 | 2.361 | 2.768 | 3.803 | 4.701 |
| 16.03 | 0.550 | 7.28 | 27.040 | P1 | 1.712 | 2.607 | 2.365 | 2.828 | 3.976 | 5.027 |
| 21.40 | 0.674 | 12.91 | 27.222 | P1 | 1.764 | 2.615 | 2.367 | 3.011 | 4.283 | 5.418 |
| 26.75 | 0.736 | 19.00 | 27.461 | P1 | 1.815 | 2.633 | 2.365 | 3.276 | 4.816 | 5.739 |
| 31.75 | 0.642 | 25.29 | 27.808 | P1 | 1.846 | 2.608 | 2.346 | 4.450 | 5.199 | 5.908 |

At step 6 the atoms were still moving when the relaxation stopped, with a force of 147 meV/Å, so that row is no relaxed state. In the relaxed steps the other five stresses stay within 0.005 GPa of the unstrained cell's. The first step's rise in stress over its strain is 3.9 GPa, where the elastic tensor, calculated separately, gives 4.9 for a very small one. The work of a step is the mean of stress times volume at its two ends, times its logarithmic strain, summed over the components. Up to step 5 that comes to 19.2 meV per atom, against a rise in energy of 19.0.

The stress was at its highest in the last relaxed step, and the next step did not settle, so that stress, 0.74 GPa at a strain of 26.8%, is only a lower bound on this path's strength. By the last relaxed step a new bond has formed, K–S, from 5.08 Å at rest to 3.35, so the structure is rearranging and not only stretching. A contact that was no bond at rest counts as a new one once it comes from beyond 1.25 to within 1.15 times its atom's nearest distance at rest, or from beyond 1.5 to within 1.2, if it is then under 1 Å longer than the sum of the covalent radii.

### All the loads

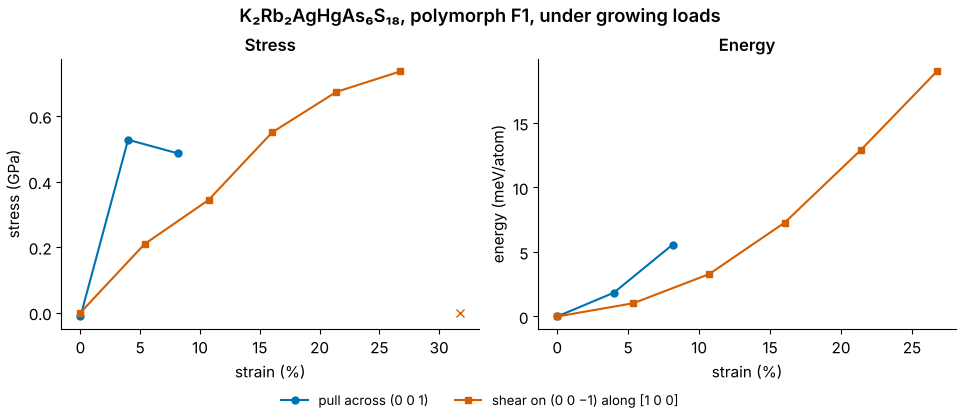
The stress (left) and the energy (right) of polymorph F1 along each load, with the other strains and the atoms relaxed at every step. A curve's peak, which lies near its highest point, is its ideal strength. A curve that ends without a peak gives only a lower bound on its strength. A cross at zero stress marks the strain of a further step, which isn't drawn since its atoms didn't settle.

In the shear on (0 0 −1) along [1 0 0], the atoms were still moving when the last step stopped, with a force of 147 meV/Å. By then one K–S contact had come from 5.08 Å at rest to a bond's 3.28, so the structure may have been changing into another. These strengths are for a perfect crystal at 0 K, with its symmetry kept, and along these loads alone. The weakest direction may be another, and vibrations and flaws would lower them all. Their ranges come from the steps' size alone, and leave out the k-mesh and the functional's error.
